# Simulated properties of ZnFeNiI6, polymorph F1

The nominal charges in ZnFeNiI6 are Zn +2, Fe +2, Ni +2 and I -1. A structure search gave the polymorphs and their orderings their names. “The learned potential” is the interatomic potential of that search. Our DFT code, like VASP, is a plane-wave DFT code. r²SCAN+EpsX is a hybrid whose share of exact exchange is set by the crystal's calculated ε∞. These logs supplement a report on the compound, whose other calculations supply the inputs that aren't derived here.

F1-11, an ordering of polymorph F1, as relaxed in r²SCAN+rVV10 with no U, in fractional coordinates:
P1; a 8.026, b 8.027, c 21.589, α 87.6, β 82.0, γ 60.8
Zn 0.312 0.903 0.548
Zn 0.604 0.145 0.447
Zn 0.812 0.403 0.548
Zn 0.104 0.645 0.447
Fe 0.389 0.134 0.844
Fe 0.765 0.158 0.156
Fe 0.891 0.136 0.843
Fe 0.264 0.658 0.156
Ni 0.390 0.634 0.844
Ni 0.264 0.157 0.155
Ni 0.889 0.636 0.844
Ni 0.764 0.657 0.155
I 0.583 0.299 0.770
I 0.696 0.969 0.917
I 0.468 0.592 0.612
I 0.459 0.315 0.082
I 0.463 0.820 0.084
I 0.564 0.994 0.226
I 0.196 0.969 0.918
I 0.813 0.821 0.383
I 0.296 0.831 0.434
I 0.493 0.093 0.562
I 0.070 0.002 0.231
I 0.592 0.790 0.771
I 0.091 0.789 0.773
I 0.188 0.480 0.916
I 0.968 0.091 0.612
I 0.959 0.815 0.082
I 0.963 0.320 0.084
I 0.065 0.493 0.226
I 0.689 0.481 0.915
I 0.313 0.321 0.383
I 0.797 0.331 0.434
I 0.993 0.592 0.562
I 0.570 0.502 0.231
I 0.083 0.302 0.769
Zn has 4 I at 2.60–2.62 Å; Fe has 6 I at 2.79–2.85 Å; Ni has 6 I at 2.75–2.79 Å.
By those neighbours, the Zn polyhedra share corners with one another and form sheets; the Fe polyhedra share edges with one another and form chains; the Ni polyhedra share edges with one another and form chains. All the bonds between cations and anions together form sheets.

A calculation below may use another cell or other axes, or relax the structure again.

## Magnetism of ZnFeNiI6, polymorph F1

These runs look for the magnetic ground state. They fix a Hubbard U, try several fillings of the open shells, and go on to compare spin orders where there are any to compare.

Starting structure, polymorph F1 (state F1-38), as r²SCAN+rVV10 relaxed it
atoms  volume (Å³ an atom)
18     33.231

Our DFT code, linear response in r²SCAN+U, polymorph F1, in a first state, with U in = Fe 4.0 eV, Ni 4.0 eV, cell repeated 2×1×1
Crystal: 36 atoms, lattice volume = 1196.325 Å³
Fe (atom 0 and its equivalents): n₀ = 6.2875, χ₀ = -0.1056 eV⁻¹, χ = -0.0774 eV⁻¹, U = 3.444 eV
Fe (atom 1 and its equivalents): n₀ = 6.2884, χ₀ = -0.1062 eV⁻¹, χ = -0.0777 eV⁻¹, U = 3.449 eV
Ni (atom 2 and its equivalents): n₀ = 8.4005, χ₀ = -0.1784 eV⁻¹, χ = -0.1042 eV⁻¹, U = 3.994 eV
Ni (atom 3 and its equivalents): n₀ = 8.3983, χ₀ = -0.1770 eV⁻¹, χ = -0.1038 eV⁻¹, U = 3.986 eV

Our DFT code, linear response in r²SCAN+U, polymorph F1, in the lowest state of the search below, with U in = Fe 3.45 eV, Ni 3.99 eV, cell repeated 2×1×1
Crystal: 36 atoms, lattice volume = 1196.325 Å³
Fe (atom 0 and its equivalents): n₀ = 6.3051, χ₀ = -0.1165 eV⁻¹, χ = -0.0826 eV⁻¹, U = 3.526 eV
Fe (atom 1 and its equivalents): n₀ = 6.3063, χ₀ = -0.1169 eV⁻¹, χ = -0.0827 eV⁻¹, U = 3.537 eV
Ni (atom 2 and its equivalents): n₀ = 8.4015, χ₀ = -0.1789 eV⁻¹, χ = -0.1043 eV⁻¹, U = 3.997 eV
Ni (atom 3 and its equivalents): n₀ = 8.3993, χ₀ = -0.1776 eV⁻¹, χ = -0.1039 eV⁻¹, U = 3.991 eV

U by element, polymorph F1. The U used comes from the state before the last search, as the mean over that element's sites, and the last column is how far it moves when recalculated in that search's lowest state
element  U used (eV)  from             change (eV)
Fe       3.45         linear response  0.08
Ni       3.99         linear response  0.0

Occupation-matrix control in r²SCAN+U, polymorph F1, Fe with 6 electrons: 9 of 9 starts converged (the shell has 5 high-spin fillings), and the lowest 9 are listed
start                         above lowest (eV an ion)  gap (eV)  moments (μB)
↑ z2 xz yz x2-y2 xy, ↓ xz     0.0000                    1.92      Fe +3.65,+3.65 Ni +1.60,+1.60 I |m| 0.00 to 0.12
↑ z2 xz yz x2-y2 xy, ↓ yz     0.0011                    1.93      Fe +3.65,+3.65 Ni +1.60,+1.60 I |m| 0.00 to 0.11
↑ z2 xz yz x2-y2 xy, ↓ xy     0.0123                    1.84      Fe +3.65,+3.65 Ni +1.61,+1.61 I |m| 0.00 to 0.12
↑ xz x2-y2 xy, ↓ xz x2-y2 xy  0.5624                    1.94      Fe -3.66,-0.02 Ni +1.60,+1.60
↑ z2 xz yz x2-y2 xy, ↓ x2-y2  0.6316                    1.10      Fe +3.69,+3.70 Ni +1.61,+1.61 I |m| 0.00 to 0.13
↑ z2 xz yz x2-y2 xy, ↓ z2     0.6553                    1.23      Fe +3.68,+3.68 Ni +1.61,+1.61 I |m| 0.00 to 0.10
↑ xz yz x2-y2 xy, ↓ xz xy     1.4277                    0.40      Fe +2.25,+2.25 Ni +1.61,+1.61
↑ xz yz x2-y2 xy, ↓ yz xy     1.4280                    0.41      Fe +2.25,+2.25 Ni +1.61,+1.61
↑ xz yz xy, ↓ xz yz xy        2.0554                    2.03      Fe -0.02,-0.02 Ni +1.60,+1.61

Occupation-matrix control in r²SCAN+U, polymorph F1, Ni with 8 electrons: 12 of 12 starts converged (the shell has 10 high-spin fillings), and the lowest 10 are listed
start                               above lowest (eV an ion)  gap (eV)  moments (μB)
↑ z2 xz yz x2-y2 xy, ↓ z2 xz yz     0.0000                    1.92      Fe +3.65,+3.65 Ni +1.60,+1.60 I |m| 0.00 to 0.12
↑ z2 xz yz x2-y2 xy, ↓ z2 xz x2-y2  0.0000                    1.92      Fe +3.65,+3.65 Ni +1.60,+1.60 I |m| 0.00 to 0.12
↑ z2 xz yz x2-y2 xy, ↓ z2 yz x2-y2  0.0000                    1.92      Fe +3.65,+3.65 Ni +1.60,+1.60 I |m| 0.00 to 0.12
↑ z2 xz yz x2-y2 xy, ↓ z2 x2-y2 xy  0.0000                    1.92      Fe +3.65,+3.65 Ni +1.60,+1.60 I |m| 0.00 to 0.12
↑ xz yz x2-y2 xy, ↓ xz yz x2-y2 xy  0.0068                    1.90      Fe +3.66,+3.66 Ni -1.60,-1.60
↑ z2 xz yz x2-y2 xy, ↓ xz yz xy     0.0122                    1.84      Fe +3.65,+3.65 Ni +1.61,+1.61 I |m| 0.00 to 0.12
↑ z2 xz yz xy, ↓ z2 xz yz xy        0.3568                    1.26      Fe +3.65,+3.65 Ni +1.60,-0.05 I |m| 0.00 to 0.11
↑ z2 xz yz x2-y2 xy, ↓ z2 yz xy     0.6825                    1.35      Fe +3.65,+3.65 Ni +1.70,+1.70 I |m| 0.00 to 0.11
↑ z2 xz yz x2-y2 xy, ↓ yz x2-y2 xy  0.6827                    1.35      Fe +3.65,+3.65 Ni +1.70,+1.70 I |m| 0.00 to 0.11
↑ z2 xz yz x2-y2 xy, ↓ xz x2-y2 xy  0.6830                    1.35      Fe +3.65,+3.65 Ni +1.70,+1.70 I |m| 0.00 to 0.11

U-ramping in r²SCAN+U, polymorph F1
share of U  E (eV)         gap (eV)
0           -117656.74511  0.65
0.1         -117656.37359  0.855
0.2         -117656.01457  1.067
0.4         -117655.32966  1.509
0.6         -117654.68592  1.663
0.8         -117654.08158  1.796
1           -117653.51623  1.942

The routes to the ground state at that U, polymorph F1. Each is named for its start, which the run is free to leave. The fillings tried have the nominal charge's count of electrons, or one within an electron of it. Where none of them beat the state that the search began with, an element's lowest filling is that state's
route                          E (eV)         gap (eV)  moments (μB)
lowest of all                  -117654.65145  1.919     Fe +3.65,+3.65 Ni +1.60,+1.60 I |m| 0.00 to 0.12
each element's lowest filling  -117654.65138  1.922     Fe +3.65,+3.65 Ni +1.60,+1.60 I |m| 0.00 to 0.12
Our code's search              -117654.6474   1.951     Fe -3.65,+3.65 Ni -1.60,+1.60 I |m| 0.00 to 0.11
U-ramping                      -117653.51623  1.942     Fe -0.02,+3.65 Ni +1.60,+1.60 I |m| 0.00 to 0.11

Unlike fillings after relaxation of the cell and atoms in r²SCAN+U+D4, polymorph F1. The spin orders are calculated on filling 2
state      atoms  volume (Å³ an atom)  space group  E (eV)         gap (eV)  moments (μB)
filling 1  18     34.565               P1           -117657.16327  1.904     Fe +3.68,+3.68 Ni +1.63,+1.63 I |m| 0.00 to 0.11
filling 2  18     34.539               P1           -117657.16748  1.902     Fe +3.68,+3.68 Ni +1.63,+1.63 I |m| 0.00 to 0.11
filling 3  18     34.219               P1           -117656.01419  1.889     Fe +3.68,-0.02 Ni +1.63,+1.63 I |m| 0.00 to 0.11

The same in HSE06+D4, polymorph F1
state      E (eV)         gap (eV)  moments (μB)
filling 2  -117498.63385  2.41      Fe +3.65,+3.65 Ni +1.57,+1.58 I |m| 0.00 to 0.13
filling 3  -117497.29561  2.422     Fe +3.65,-0.01 Ni +1.57,+1.57 I |m| 0.00 to 0.13

The primitive cell to which the supercells and wavevectors below refer, and its spins, polymorph F1
a =   0.0092   4.0820  -0.0226  (Å; length 4.082)
b =  -0.7725  -0.0402   6.9566  (Å; length 6.999)
c =  21.8852  -1.9922   0.0522  (Å; length 21.976)
element  fractional position   moment (μB)
Fe       0.1018 0.4708 0.2059  +3.68
Fe       0.2598 0.5820 0.5170  +3.68
Ni       0.6014 0.9699 0.2058  +1.63
Ni       0.7595 0.0811 0.5178  +1.63

Collinear spin orders in r²SCAN+U, polymorph F1: the lowest 14 of 52, each against parallel spins in its own supercell (rows of the matrix on the primitive cell)
supercell    spins         above parallel (meV a primitive cell)  gap (eV)
100/011/002  ududdudu      -5.006                                 2.00
100/010/001  udud          -4.311                                 1.96
100/011/002  uuuddddu      -3.897                                 2.00
100/011/003  uduuuddddudu  -3.843                                 1.98
100/011/002  uduududd      -3.192                                 2.00
100/011/003  uuuuddduddud  -2.871                                 1.97
100/011/002  uuuudddd      -2.082                                 2.00
100/011/002  udududdu      0.167                                  2.00
101/010/003  ududududduud  0.519                                  1.94
101/010/003  uuuuuudddddd  0.938                                  1.98
100/011/002  uuuuuudd      1.193                                  2.00
101/010/003  udududdududu  1.937                                  2.00
101/010/003  udududududdu  3.584                                  2.00
100/011/002  uuudddud      3.652                                  1.94

The order that is called the lowest from here on, polymorph F1
ududdudu in 100/011/002
By total energy a primitive cell, a run in another supercell lies below it, because the two supercells' parallel starts differ by more than its lead over that run. That can come from their k-meshes, or from a parallel start trapped in a higher state, which would flatter its supercell's orders, so this order may not be the lowest.

Our DFT code, HSE06, polymorph F1, the lowest order, run in supercell 100/011/002
Crystal: 36 atoms, lattice volume = 1243.422 Å³
Magnetization: 0.0000 μB (296.0000 up, 296.0000 down)
Absolute magnetization: 23.9837 μB (∫|ρ↑−ρ↓|, with the PAW one-centre terms)
E sigma→0 (E₀):  -234986.509420 eV

Our DFT code, HSE06, polymorph F1, a rival (udud in 100/010/001), run in supercell 100/011/002
Crystal: 36 atoms, lattice volume = 1243.422 Å³
Magnetization: 0.0000 μB (296.0000 up, 296.0000 down)
Absolute magnetization: 24.5864 μB (∫|ρ↑−ρ↓|, with the PAW one-centre terms)
E sigma→0 (E₀):  -234986.503739 eV

That rival above the lowest order, polymorph F1. It is the closest among the orders that fit one supercell with the lowest, kept their moments before the hybrid and differ from it in the fitted pairs' alignments. The hybrid's difference is rounded to a hundredth of a meV
functional  meV a primitive cell
r²SCAN+U    0.695
HSE06       2.840

Classical Monte Carlo on the fitted couplings, without anisotropy, polymorph F1. Those that aren't determined keep the damped fit's own values. The order parameter m is the root of the spins' share in their strongest wavevector, and the other columns are the largest cell's. χ is from the net moment's mean square with nothing subtracted, so in a cell with a net moment it grows with the cell
T (K)  m, 480 spins  m, 896 spins  m, 3840 spins  C (k_B a spin)  χ (μB/T a spin)  net moment / saturation  wavevector
1.69   0.801         0.771         0.565          1.02            0.0823           0.004                    0.05 0.75 0.5
2.09   0.866         0.776         0.581          1.08            0.0707           0.005                    0.05 0.75 0
2.78   0.777         0.817         0.558          0.98            0.0729           0.005                    0.05 0.75 0.25
3.69   0.705         0.759         0.570          1.19            0.0729           0.006                    0.05 0.75 0.75
4.89   0.674         0.702         0.547          1.18            0.0818           0.007                    0.05 0.75 0
6.05   0.720         0.679         0.516          1.02            0.0894           0.009                    0.05 0.75 0
8.03   0.661         0.736         0.532          0.97            0.084            0.010                    0.05 0.75 0
10     0.588         0.625         0.465          1.08            0.0853           0.011                    0.05 0.75 0.25
13.2   0.418         0.458         0.327          1.86            0.0921           0.013                    0.05 0.75 0.5
17.5   0.280         0.237         0.140          1.00            0.0898           0.015                    0.05 0.75 0
21.6   0.233         0.182         0.100          0.59            0.0952           0.017                    0.05 0.667 0.25
28.7   0.206         0.159         0.083          0.42            0.0641           0.016                    0.1 0.667 0.75

Peaks in that Monte Carlo, polymorph F1
spins  peak of m's variance (K)  maximum of smoothed C (K)  its height (k_B a spin)
480    1.82                      12.3                       1.75
896    4.41                      13.2                       1.73
3840   2.46                      13.2                       1.79
peak of m's variance for 8 sets of couplings drawn from the fit's errors, each cooled through half as many temperatures, 480 spins (K): 4.66, 3.86, 4.33, 3.18, 5.76, 3.33, 4.92, 3.66
their standard deviation (K): 0.88
m at the lowest temperature (1.69 K), from the smallest cell to the largest: 0.801, 0.771, 0.565
the largest cell's strongest wavevector at the 7 temperatures below the peak: 0.05 0.75 0 at 3; 0.05 0.75 0.5 at 2; 0.05 0.75 0.25 at 2
its highest m there: 0.648, too low to establish an order with one wavevector
m stays large well above the peak of its variance, so that peak may lie below the temperature at which the order is lost

The lowest order after its own relaxation in r²SCAN+U+D4, polymorph F1. A supercell has its own k-mesh, so this energy doesn't compare with the primitive cell's
state         atoms  volume (Å³ an atom)  space group  E (eV)         gap (eV)  moments (μB)
lowest order  36     34.539               P1           -235314.34085  1.996     Fe +3.68,-3.68,-3.68,+3.68 Ni +1.62,-1.63,-1.62,+1.63 I |m| 0.00 to 0.10



Our DFT code, the lowest of the runs with spin–orbit coupling, polymorph F1. Fully relativistic potentials give this energy a zero of its own.
r²SCAN+U gives a shell that isn't half full too little orbital moment, in an f shell by several times, so its orbital and total moments here are unreliable
Magnetization: |M| = 0.0000 μB,  M = (+0.0000, +0.0000, -0.0000) μB
E sigma→0 (E₀):  -235001.257421 eV
--- Hubbard shell moments (per corrected site; Tr N in electrons; μ in μ_B) ---
  shell 0 (Fe): Tr N=6.2956  μ_S=(+2.6285, +2.2540, -1.2660)  μ_L=(+0.0515, +0.0465, -0.0241)  μ=(+2.6800, +2.3005, -1.2901)
  shell 1 (Fe): Tr N=6.2961  μ_S=(-2.6282, -2.2537, +1.2658)  μ_L=(-0.0514, -0.0465, +0.0240)  μ=(-2.6795, -2.3003, +1.2898)
  shell 2 (Ni): Tr N=8.3925  μ_S=(+1.1336, +0.9720, -0.5460)  μ_L=(+0.0506, +0.0428, -0.0241)  μ=(+1.1842, +1.0148, -0.5701)
  shell 3 (Ni): Tr N=8.3909  μ_S=(-1.1349, -0.9731, +0.5466)  μ_L=(-0.0505, -0.0427, +0.0240)  μ=(-1.1854, -1.0158, +0.5707)
  shell 4 (Fe): Tr N=6.2956  μ_S=(-2.6285, -2.2540, +1.2660)  μ_L=(-0.0515, -0.0465, +0.0241)  μ=(-2.6800, -2.3005, +1.2901)
  (the other shells' lines are left out)

Our DFT code, high-frequency dielectric tensor by linear response in HSE06, polymorph F1, and the hybrid's share of exact exchange
  3.758   -0.009   -0.116
 -0.009    4.653    0.049
 -0.116    0.049    4.689
3 / trace = 3 / 13.100 = 0.229
Our DFT code warned that the k-mesh looks too coarse for this response.

On the structure relaxed in r2SCAN+EpsX+D4, polymorph F1 (36 atoms, P1, 33.897 Å³ an atom). The gaps are between the points of a coarse k-mesh, and so are upper limits
method and order                E (eV)         gap (eV)  net moment (μB)  moments (μB)
r2SCAN+EpsX+D4, lowest order    -235308.92205  3.748     0.0              Fe +3.67,-3.67,-3.67,+3.67 Ni +1.63,-1.64,-1.63,+1.64 I |m| 0.00 to 0.12
r2SCAN+EpsX+D4, parallel spins  -235308.9112   3.552     24.0             Fe +3.67,+3.67,+3.67,+3.67 Ni +1.64,+1.64,+1.64,+1.64 I |m| 0.00 to 0.12
HSE06+D4, lowest order          -234997.45389  2.598     0.0              Fe +3.63,-3.63,-3.63,+3.63 Ni +1.56,-1.56,-1.56,+1.56 I |m| 0.00 to 0.13

The lowest order's own cell after that relaxation, and its moments over 0.3 μB, polymorph F1
a =  -0.0021  -4.1095   0.0153  (Å; length 4.109)
b =  -1.5583  -0.0544  13.7292  (Å; length 13.817)
c = -20.8500   2.0701  -6.8626  (Å; length 22.048)
element  fractional position   moment (μB)
Fe       0.8966 0.1298 0.7943  +3.67
Fe       0.7412 0.0320 0.4830  -3.67
Ni       0.3970 0.3792 0.7944  +1.64
Ni       0.2413 0.7812 0.4821  -1.64
Fe       0.8966 0.6298 0.7943  -3.67
Fe       0.7412 0.5320 0.4830  +3.67
Ni       0.3970 0.8792 0.7944  -1.64
Ni       0.2413 0.2812 0.4821  +1.64

### Limits

An order is the lowest only among the collinear ones that were tried, and on the one state of the open shells that they started from. Any temperature is for classical spins with fitted couplings. For an open f shell that isn't half filled, those leave out the shell's large anisotropy, and the temperature is no prediction.

## Charges and bonding of ZnFeNiI6 in polymorph F1

Values are for ordering F1-11 (P1) alone. It stands for 96% of this polymorph's weight at 300 K, which includes any orderings that have no DFT of their own.

Bader's analysis divides space at the surfaces across which the electron density has no gradient, so that each nucleus has a basin. The basins were found in the density of all electrons, rebuilt from the projector-augmented waves, with the weights of Yu and Trinkle in critic2. The smooth valence density was then added up in them, since a grid can't resolve the cusps at the nuclei.

The cell has 36 atoms, and these vectors in Å, which fix the axes x, y and z and all fractional coordinates: a₁ = (8.0261, 0.0000, 0.0000); a₂ = (3.9198, 7.0049, 0.0000); a₃ = (3.0123, -0.6395, 21.3687). The density is that of r²SCAN+rVV10 in VASP at 600 eV, on a 3×3×1 mesh of k-points, and is tabulated on a grid of 144×144×360 points. A Hubbard U − J of 2.2 eV on the d shell of Fe and 2.3 eV on the d shell of Ni is added, as calculated in VASP for this composition, chosen within the range tried to match HSE06's moment, and the structure is kept as it was relaxed, without a U and with the relaxation's own spins. The spins are parallel, as in the relaxation, which need not be the lowest order.

```
       N       E                     dE             d eps       ncg     rms          rms(c)
DAV:   1     0.655884089758E+04    0.65588E+04   -0.13841E+05  5850   0.259E+03
DAV:   2     0.115995949070E+04   -0.53989E+04   -0.51323E+04  6150   0.103E+03
DAV:   3    -0.416480120275E+03   -0.15764E+04   -0.14519E+04  8685   0.678E+02
DAV:   4    -0.744428642942E+03   -0.32795E+03   -0.30354E+03  8835   0.414E+02
DAV:   5    -0.807506924370E+03   -0.63078E+02   -0.60603E+02  8970   0.208E+02
DAV:   6    -0.822981231842E+03   -0.15474E+02   -0.15042E+02  9000   0.890E+01    0.592E+01
DAV:   7    -0.728539678984E+03    0.94442E+02   -0.31937E+02  7830   0.263E+02    0.383E+01
DAV:   8    -0.729944073303E+03   -0.14044E+01   -0.58947E+01  8550   0.174E+02    0.237E+01
DAV:   9    -0.732042535786E+03   -0.20985E+01   -0.16469E+01  8940   0.528E+01    0.188E+01
DAV:  10    -0.733414748204E+03   -0.13722E+01   -0.87150E+00  8205   0.465E+01    0.206E+01
DAV:  11    -0.733987989290E+03   -0.57324E+00   -0.46775E+00  8280   0.534E+01    0.129E+01
DAV:  12    -0.735024971861E+03   -0.10370E+01   -0.31210E+00  8955   0.287E+01    0.807E+00
DAV:  13    -0.735860541981E+03   -0.83557E+00   -0.11768E+00  8730   0.162E+01    0.473E+00
DAV:  14    -0.736130156327E+03   -0.26961E+00   -0.55573E-01  9000   0.102E+01    0.227E+00
DAV:  15    -0.736215498652E+03   -0.85342E-01   -0.20645E-01  8610   0.867E+00    0.113E+00
DAV:  16    -0.736232067240E+03   -0.16569E-01   -0.74178E-02  9000   0.313E+00    0.900E-01
DAV:  17    -0.736238428883E+03   -0.63616E-02   -0.22151E-02  8790   0.278E+00    0.654E-01
DAV:  18    -0.736242933293E+03   -0.45044E-02   -0.13071E-02  9000   0.226E+00    0.367E-01
DAV:  19    -0.736244874360E+03   -0.19411E-02   -0.72560E-03  8550   0.117E+00    0.252E-01
DAV:  20    -0.736246181665E+03   -0.13073E-02   -0.35903E-03  8850   0.811E-01    0.205E-01
DAV:  21    -0.736247688220E+03   -0.15066E-02   -0.27927E-03  8325   0.872E-01    0.177E-01
DAV:  22    -0.736248747407E+03   -0.10592E-02   -0.23179E-03  8550   0.712E-01    0.156E-01
DAV:  23    -0.736249956299E+03   -0.12089E-02   -0.19158E-03  8100   0.680E-01    0.147E-01
DAV:  24    -0.736250767393E+03   -0.81109E-03   -0.15600E-03  8550   0.415E-01    0.138E-01
DAV:  25    -0.736251501750E+03   -0.73436E-03   -0.94966E-04  8190   0.406E-01    0.129E-01
DAV:  26    -0.736253443313E+03   -0.19416E-02   -0.43076E-03  8145   0.112E+00    0.126E-01
DAV:  27    -0.736254721322E+03   -0.12780E-02   -0.37216E-03  8505   0.645E-01    0.116E-01
DAV:  28    -0.736255587791E+03   -0.86647E-03   -0.16932E-03  7860   0.519E-01    0.107E-01
DAV:  29    -0.736256837148E+03   -0.12494E-02   -0.34395E-03  8265   0.832E-01    0.996E-02
DAV:  30    -0.736258301484E+03   -0.14643E-02   -0.60361E-03  8175   0.117E+00    0.906E-02
DAV:  31    -0.736259466597E+03   -0.11651E-02   -0.47677E-03  8400   0.803E-01    0.782E-02
DAV:  32    -0.736260454685E+03   -0.98809E-03   -0.93215E-03  8100   0.140E+00    0.847E-02
DAV:  33    -0.736261186079E+03   -0.73139E-03   -0.37735E-03  8400   0.297E-01    0.845E-02
DAV:  34    -0.736261215027E+03   -0.28949E-04   -0.49961E-04  7185   0.119E-01    0.875E-02
DAV:  35    -0.736260683905E+03    0.53112E-03   -0.61389E-04  7260   0.507E-01    0.862E-02
DAV:  36    -0.736260601619E+03    0.82286E-04   -0.31956E-04  6915   0.142E-01    0.755E-02
DAV:  37    -0.736260734664E+03   -0.13304E-03   -0.61130E-05  4980   0.125E-01    0.704E-02
DAV:  38    -0.736261167583E+03   -0.43292E-03   -0.84845E-04  7725   0.469E-01    0.143E-01
DAV:  39    -0.736262043987E+03   -0.87640E-03   -0.39275E-03  7980   0.105E+00    0.156E-01
DAV:  40    -0.736262538844E+03   -0.49486E-03   -0.23953E-03  8145   0.404E-01    0.142E-01
DAV:  41    -0.736262682535E+03   -0.14369E-03   -0.38962E-04  6615   0.172E-01    0.149E-01
DAV:  42    -0.736262962436E+03   -0.27990E-03   -0.58913E-04  6765   0.330E-01    0.145E-01
DAV:  43    -0.736263319185E+03   -0.35675E-03   -0.49043E-03  8130   0.118E+00    0.199E-01
DAV:  44    -0.736263668539E+03   -0.34935E-03   -0.18881E-03  8055   0.171E-01    0.159E-01
DAV:  45    -0.736263796869E+03   -0.12833E-03   -0.35827E-04  6330   0.228E-01    0.161E-01
DAV:  46    -0.736263889138E+03   -0.92269E-04   -0.29292E-04  6180   0.182E-01    0.159E-01
DAV:  47    -0.736263950428E+03   -0.61290E-04   -0.19552E-04  5850   0.133E-01    0.156E-01
DAV:  48    -0.736264103908E+03   -0.15348E-03   -0.50237E-04  6855   0.322E-01    0.150E-01
DAV:  49    -0.736264332378E+03   -0.22847E-03   -0.10596E-03  8130   0.502E-01    0.118E-01
DAV:  50    -0.736264384844E+03   -0.52466E-04   -0.25401E-03  8175   0.807E-01    0.109E-01
DAV:  51    -0.736264186024E+03    0.19882E-03   -0.24054E-03  7995   0.930E-01    0.691E-02
DAV:  52    -0.736264411783E+03   -0.22576E-03   -0.35400E-04  7035   0.271E-01    0.600E-02
DAV:  53    -0.736264487511E+03   -0.75727E-04   -0.92237E-05  5280   0.108E-01    0.486E-02
DAV:  54    -0.736264489014E+03   -0.15030E-05   -0.30422E-05  4515   0.546E-02
   1 F= -.73626449E+03 E0= -.73626449E+03  d E =-.101068E-33  mag=    24.0000
```

This is critic2's table, with the atoms in order of atomic number. Volumes are in bohr³, each of 0.14818 Å³. The last column has the valence electrons in each basin, and the columns cp, ncp and mult, which label the sites, aren't used. Nor are Pop and Lap, the sums of the whole density and its Laplacian, which the cusps spoil.

```
* Integrated atomic properties
# Integrable properties 1 to 4
# Id   cp   ncp   Name  Z   mult     Volume            Pop             Lap          electrons
  1    1    1      Fe   26  --   8.74213567E+01  2.57409902E+01  8.28527506E-01  1.49456613E+01
  2    2    2      Fe   26  --   8.74795699E+01  2.49572741E+01  3.83154779E+00  1.49449806E+01
  3    3    3      Fe   26  --   8.73955051E+01  2.42019927E+01  9.08358312E-01  1.49461797E+01
  4    4    4      Fe   26  --   8.74712042E+01  2.54333443E+01  3.89132760E+00  1.49449525E+01
  5    5    5      Ni   28  --   8.50561594E+01  2.65158372E+01 -1.27551990E+00  1.71876892E+01
  6    6    6      Ni   28  --   8.48232328E+01  2.69305861E+01 -2.13366760E+00  1.71911623E+01
  7    7    7      Ni   28  --   8.47641227E+01  2.65749022E+01 -1.77057204E+00  1.71898186E+01
  8    8    8      Ni   28  --   8.47823568E+01  2.70833231E+01 -2.58893386E+00  1.71913102E+01
  9    9    9      Zn   30  --   1.03839392E+02  2.90361274E+01  2.47464259E+00  1.12046180E+01
  10   10   10     Zn   30  --   1.03681728E+02  3.44579351E+01  4.87731980E+00  1.12046105E+01
  11   11   11     Zn   30  --   1.03850340E+02  2.87801227E+01  2.09326525E+00  1.12042595E+01
  12   12   12     Zn   30  --   1.03698172E+02  3.45529530E+01  4.76934439E+00  1.12046378E+01
  13   13   13     I    53  --   2.78148025E+02  5.27355026E+01 -2.00725255E+00  7.48659061E+00
  14   14   14     I    53  --   2.73394346E+02  5.20818113E+01 -3.53907130E-01  7.48752184E+00
  15   15   15     I    53  --   3.11659559E+02  5.16867399E+01  2.93489434E+00  7.40564079E+00
  16   16   16     I    53  --   2.76390596E+02  5.17455275E+01 -1.34214957E+00  7.48932591E+00
  17   17   17     I    53  --   2.70414277E+02  5.27299844E+01  8.77389694E-01  7.44426995E+00
  18   18   18     I    53  --   2.70836458E+02  5.16993322E+01 -9.72319885E-01  7.44206227E+00
  19   19   19     I    53  --   2.75383176E+02  5.17470645E+01  1.34518760E+00  7.48800521E+00
  20   20   20     I    53  --   3.08570647E+02  5.41151302E+01 -4.32407764E+00  7.40524338E+00
  21   21   21     I    53  --   3.20078971E+02  5.19120945E+01 -2.10713860E+00  7.38992205E+00
  22   22   22     I    53  --   3.24298108E+02  5.26096003E+01 -4.35951969E+00  7.38989615E+00
  23   23   23     I    53  --   2.96955086E+02  5.35294639E+01 -9.05437833E-02  7.48861103E+00
  24   24   24     I    53  --   2.98545499E+02  5.17554746E+01  1.64828108E-01  7.44847801E+00
  25   25   25     I    53  --   2.75051721E+02  5.22351195E+01  2.45090303E-01  7.44061867E+00
  26   26   26     I    53  --   2.70995925E+02  5.24383915E+01 -1.66351112E+00  7.44484656E+00
  27   27   27     I    53  --   3.13113133E+02  5.16487281E+01  2.88339249E+00  7.40729972E+00
  28   28   28     I    53  --   2.73335688E+02  5.17493073E+01 -6.90194473E-01  7.48681026E+00
  29   29   29     I    53  --   2.72958180E+02  5.31370788E+01  1.70749428E+00  7.44667414E+00
  30   30   30     I    53  --   2.70876427E+02  5.17286143E+01 -1.58901079E+00  7.44219950E+00
  31   31   31     I    53  --   2.72566787E+02  5.17049512E+01  1.02488980E+00  7.44337972E+00
  32   32   32     I    53  --   3.08469130E+02  5.33710723E+01 -3.20620443E+00  7.40517710E+00
  33   33   33     I    53  --   3.20084491E+02  5.18784270E+01 -2.27518859E+00  7.38987096E+00
  34   34   34     I    53  --   3.23538090E+02  5.29979030E+01 -4.94076811E+00  7.38963046E+00
  35   35   35     I    53  --   2.96952164E+02  5.48616419E+01  7.55089460E-01  7.48821446E+00
  36   36   36     I    53  --   3.00577818E+02  5.22215622E+01  2.07789047E+00  7.48982895E+00
------------------------------------------------------------------------------------------------
  Sum                            8.10745744E+03  1.59258591E+03 -2.23425722E-11  3.51999998E+02
```

critic2 took 16.4 s, reading the grids included, with 16 threads (Intel(R) Xeon(R) Processor).

The basins hold 352.000 of the cell's 352 valence electrons, and fill 1201.40 of its 1201.40 Å³. An atom's charge is the valence count that the calculation gives it, less the electrons N in its basin. Its radius is that of a sphere of the basin's volume.

The moments are sums of VASP's spin density in soft-edged spheres round the atoms, as large as can be without overlapping (radii Fe 1.27 Å, Ni 1.25 Å, I 1.18 Å). They miss the spin between the spheres, so they can lie below VASP's projected moments.

| Site | Atoms | Fractional position | Valence | N | Charge (e) | Volume (Å³) | Radius (Å) | Moment in a sphere (μB) |
| --- | --- | --- | --- | --- | --- | --- | --- | --- |
| Zn1 | 1 | 0.312 0.903 0.548 | 12 | 11.205 | +0.795 | 15.39 | 1.54 | 0.00 |
| Zn2 | 1 | 0.604 0.145 0.447 | 12 | 11.205 | +0.795 | 15.36 | 1.54 | 0.00 |
| Zn3 | 1 | 0.812 0.403 0.548 | 12 | 11.204 | +0.796 | 15.39 | 1.54 | 0.00 |
| Zn4 | 1 | 0.104 0.645 0.447 | 12 | 11.205 | +0.795 | 15.37 | 1.54 | 0.00 |
| Fe1 | 1 | 0.389 0.134 0.844 | 16 | 14.946 | +1.054 | 12.95 | 1.46 | +3.64 |
| Fe2 | 1 | 0.765 0.158 0.156 | 16 | 14.945 | +1.055 | 12.96 | 1.46 | +3.64 |
| Fe3 | 1 | 0.891 0.136 0.843 | 16 | 14.946 | +1.054 | 12.95 | 1.46 | +3.64 |
| Fe4 | 1 | 0.264 0.658 0.156 | 16 | 14.945 | +1.055 | 12.96 | 1.46 | +3.64 |
| Ni1 | 1 | 0.390 0.634 0.844 | 18 | 17.188 | +0.812 | 12.60 | 1.44 | +1.58 |
| Ni2 | 1 | 0.264 0.157 0.155 | 18 | 17.191 | +0.809 | 12.57 | 1.44 | +1.57 |
| Ni3 | 1 | 0.889 0.636 0.844 | 18 | 17.190 | +0.810 | 12.56 | 1.44 | +1.57 |
| Ni4 | 1 | 0.764 0.657 0.155 | 18 | 17.191 | +0.809 | 12.56 | 1.44 | +1.57 |
| I1 | 1 | 0.583 0.299 0.770 | 7 | 7.487 | -0.487 | 41.22 | 2.14 | +0.10 |
| I2 | 1 | 0.696 0.969 0.917 | 7 | 7.487 | -0.487 | 40.51 | 2.13 | +0.10 |
| I3 | 1 | 0.468 0.592 0.612 | 7 | 7.406 | -0.406 | 46.18 | 2.23 | 0.00 |
| I4 | 1 | 0.459 0.315 0.082 | 7 | 7.489 | -0.489 | 40.96 | 2.14 | +0.10 |
| I5 | 1 | 0.463 0.820 0.084 | 7 | 7.444 | -0.444 | 40.07 | 2.12 | +0.11 |
| I6 | 1 | 0.564 0.994 0.226 | 7 | 7.442 | -0.442 | 40.13 | 2.12 | +0.11 |
| I7 | 1 | 0.196 0.969 0.918 | 7 | 7.488 | -0.488 | 40.81 | 2.14 | +0.10 |
| I8 | 1 | 0.813 0.821 0.383 | 7 | 7.405 | -0.405 | 45.73 | 2.22 | 0.00 |
| I9 | 1 | 0.296 0.831 0.434 | 7 | 7.390 | -0.390 | 47.43 | 2.25 | 0.00 |
| I10 | 1 | 0.493 0.093 0.562 | 7 | 7.390 | -0.390 | 48.06 | 2.26 | 0.00 |
| I11 | 1 | 0.070 0.002 0.231 | 7 | 7.489 | -0.489 | 44.00 | 2.19 | +0.10 |
| I12 | 1 | 0.592 0.790 0.771 | 7 | 7.449 | -0.449 | 44.24 | 2.19 | +0.11 |
| I13 | 1 | 0.091 0.789 0.773 | 7 | 7.441 | -0.441 | 40.76 | 2.13 | +0.11 |
| I14 | 1 | 0.188 0.480 0.916 | 7 | 7.445 | -0.445 | 40.16 | 2.12 | +0.11 |
| I15 | 1 | 0.968 0.091 0.612 | 7 | 7.407 | -0.407 | 46.40 | 2.23 | 0.00 |
| I16 | 1 | 0.959 0.815 0.082 | 7 | 7.487 | -0.487 | 40.50 | 2.13 | +0.10 |
| I17 | 1 | 0.963 0.320 0.084 | 7 | 7.447 | -0.447 | 40.45 | 2.13 | +0.11 |
| I18 | 1 | 0.065 0.493 0.226 | 7 | 7.442 | -0.442 | 40.14 | 2.12 | +0.11 |
| I19 | 1 | 0.689 0.481 0.915 | 7 | 7.443 | -0.443 | 40.39 | 2.13 | +0.11 |
| I20 | 1 | 0.313 0.321 0.383 | 7 | 7.405 | -0.405 | 45.71 | 2.22 | 0.00 |
| I21 | 1 | 0.797 0.331 0.434 | 7 | 7.390 | -0.390 | 47.43 | 2.25 | 0.00 |
| I22 | 1 | 0.993 0.592 0.562 | 7 | 7.390 | -0.390 | 47.94 | 2.25 | 0.00 |
| I23 | 1 | 0.570 0.502 0.231 | 7 | 7.488 | -0.488 | 44.00 | 2.19 | +0.10 |
| I24 | 1 | 0.084 0.302 0.769 | 7 | 7.490 | -0.490 | 44.54 | 2.20 | +0.10 |

For an error bar the charges were found again in r²SCAN+U with lighter settings: 500 eV, a 2×2×1 mesh, a grid of 120×120×300 points and no rVV10.

```
* Integrated atomic properties
# Integrable properties 1 to 4
# Id   cp   ncp   Name  Z   mult     Volume            Pop             Lap          electrons
  1    1    1      Fe   26  --   8.70547348E+01  2.50245107E+01  7.59120920E+00  1.49314819E+01
  2    2    2      Fe   26  --   8.71299483E+01  2.65564575E+01  5.44485981E+00  1.49305998E+01
  3    3    3      Fe   26  --   8.70088771E+01  2.76958848E+01  1.97492762E+00  1.49313048E+01
  4    4    4      Fe   26  --   8.71271962E+01  2.59004838E+01  6.21366907E+00  1.49309733E+01
  5    5    5      Ni   28  --   8.46514002E+01  3.24078639E+01 -6.18716661E+00  1.71736731E+01
  6    6    6      Ni   28  --   8.44214682E+01  2.58679257E+01 -3.26113045E+00  1.71776830E+01
  7    7    7      Ni   28  --   8.43972667E+01  2.86182242E+01 -2.66818854E+00  1.71780165E+01
  8    8    8      Ni   28  --   8.44165323E+01  2.58734423E+01 -3.41126452E+00  1.71800630E+01
  9    9    9      Zn   30  --   1.03592924E+02  2.77527827E+01 -1.94835653E+00  1.11986271E+01
  10   10   10     Zn   30  --   1.03430180E+02  2.85605359E+01 -6.88533041E-01  1.11986866E+01
  11   11   11     Zn   30  --   1.03601843E+02  2.77510327E+01 -1.99035523E+00  1.11982193E+01
  12   12   12     Zn   30  --   1.03446877E+02  2.85241524E+01 -7.71292655E-01  1.11987139E+01
  13   13   13     I    53  --   2.78308496E+02  7.81731582E+01 -4.72148796E+01  7.49409973E+00
  14   14   14     I    53  --   2.73623927E+02  5.23133029E+01 -1.62564136E+00  7.49551587E+00
  15   15   15     I    53  --   3.11769869E+02  5.19128936E+01 -4.11136569E+00  7.40925539E+00
  16   16   16     I    53  --   2.76573946E+02  5.15548649E+01 -4.14146736E+00  7.49546720E+00
  17   17   17     I    53  --   2.70512453E+02  5.20860698E+01  2.91172159E+00  7.44967320E+00
  18   18   18     I    53  --   2.71004270E+02  5.37261542E+01  1.29478162E+00  7.44899217E+00
  19   19   19     I    53  --   2.75611230E+02  5.14779866E+01 -8.64348085E-02  7.49544589E+00
  20   20   20     I    53  --   3.08702229E+02  5.22346170E+01 -4.47956697E+00  7.40914065E+00
  21   21   21     I    53  --   3.20215827E+02  5.20360186E+01  5.83322844E+00  7.39189278E+00
  22   22   22     I    53  --   3.24412277E+02  5.13370119E+01  7.26364063E+00  7.39145899E+00
  23   23   23     I    53  --   2.97186275E+02  5.17709832E+01 -2.77081818E+00  7.49550091E+00
  24   24   24     I    53  --   2.98764322E+02  5.22734495E+01  3.31186720E+00  7.45515549E+00
  25   25   25     I    53  --   2.75144163E+02  5.17984215E+01  4.36138892E+00  7.44728642E+00
  26   26   26     I    53  --   2.71162659E+02  5.15458653E+01 -1.03881583E+00  7.45125129E+00
  27   27   27     I    53  --   3.13219288E+02  5.40044101E+01 -6.94616351E+00  7.41105025E+00
  28   28   28     I    53  --   2.73521125E+02  5.19985717E+01 -4.81493958E+00  7.49384264E+00
  29   29   29     I    53  --   2.73121476E+02  5.24290274E+01  2.59249164E+00  7.45262854E+00
  30   30   30     I    53  --   2.70994478E+02  5.39477340E+01  8.22189809E-01  7.44859312E+00
  31   31   31     I    53  --   2.72774214E+02  5.11458377E+01  2.69417570E+00  7.45002785E+00
  32   32   32     I    53  --   3.08552720E+02  5.22195035E+01 -4.73226184E+00  7.40890418E+00
  33   33   33     I    53  --   3.20217429E+02  5.19498285E+01  5.80871591E+00  7.39185457E+00
  34   34   34     I    53  --   3.23657007E+02  5.13482333E+01  7.76677295E+00  7.39112537E+00
  35   35   35     I    53  --   2.97220245E+02  5.18674264E+01 -2.74314916E+00  7.49572394E+00
  36   36   36     I    53  --   3.00908273E+02  5.26941761E+01  3.97461513E+01  7.49806825E+00
------------------------------------------------------------------------------------------------
  Sum                            8.10745744E+03  1.60837884E+03  5.07895948E-11  3.51999997E+02
```

critic2 took 10.2 s, reading the grids included, with 16 threads (AMD EPYC).

Then they were found with those settings in the hybrid HSE06, with no U.

```
       N       E                     dE             d eps       ncg     rms          rms(c)
DAV:   1    -0.145575224682E+03   -0.14558E+03   -0.51056E+00  6195   0.242E+01    0.151E+00
DAV:   2    -0.145652565068E+03   -0.77340E-01   -0.94862E-01  6525   0.107E+01    0.976E-01
DAV:   3    -0.145665084212E+03   -0.12519E-01   -0.17019E-01  6360   0.423E+00    0.732E-01
DAV:   4    -0.145667733507E+03   -0.26493E-02   -0.54551E-02  6300   0.290E+00    0.540E-01
DAV:   5    -0.145667792780E+03   -0.59273E-04   -0.17152E-02  4815   0.169E+00    0.425E-01
DAV:   6    -0.145667941314E+03   -0.14853E-03   -0.78255E-03  4155   0.714E-01    0.344E-01
DAV:   7    -0.145667873746E+03    0.67567E-04   -0.27316E-03  3510   0.765E-01    0.272E-01
DAV:   8    -0.145667835477E+03    0.38269E-04   -0.13935E-03  2760   0.467E-01    0.211E-01
DAV:   9    -0.145667852171E+03   -0.16694E-04   -0.89503E-04  2730   0.393E-01    0.167E-01
DAV:  10    -0.145667869955E+03   -0.17784E-04   -0.52035E-04  2325   0.349E-01    0.134E-01
DAV:  11    -0.145667893950E+03   -0.23995E-04   -0.42077E-04  2220   0.356E-01    0.110E-01
DAV:  12    -0.145667941466E+03   -0.47516E-04   -0.53877E-04  2175   0.288E-01    0.934E-02
DAV:  13    -0.145668004076E+03   -0.62610E-04   -0.58383E-04  2205   0.349E-01    0.820E-02
DAV:  14    -0.145668066258E+03   -0.62182E-04   -0.49848E-04  2130   0.276E-01
   1 F= -.14566807E+03 E0= -.14566807E+03  d E =-.223181E-60  mag=    24.0000
```

```
* Integrated atomic properties
# Integrable properties 1 to 4
# Id   cp   ncp   Name  Z   mult     Volume            Pop             Lap          electrons
  1    1    1      Fe   26  --   8.81908519E+01  2.50387935E+01  8.12987917E+00  1.49451173E+01
  2    2    2      Fe   26  --   8.82742377E+01  2.65707821E+01  5.77949393E+00  1.49441226E+01
  3    3    3      Fe   26  --   8.81468833E+01  2.77099054E+01  1.90945232E+00  1.49451122E+01
  4    4    4      Fe   26  --   8.82691933E+01  2.59146804E+01  6.49259850E+00  1.49446120E+01
  5    5    5      Ni   28  --   8.57896120E+01  3.24302267E+01 -7.17224104E+00  1.71954364E+01
  6    6    6      Ni   28  --   8.55710753E+01  2.58904343E+01 -3.83143561E+00  1.71997392E+01
  7    7    7      Ni   28  --   8.55284480E+01  2.86402895E+01 -2.99039278E+00  1.71993637E+01
  8    8    8      Ni   28  --   8.55571858E+01  2.58954902E+01 -4.02491942E+00  1.72016960E+01
  9    9    9      Zn   30  --   1.02477925E+02  2.77301757E+01 -1.71777932E+00  1.11763891E+01
  10   10   10     Zn   30  --   1.02320076E+02  2.85379300E+01 -7.37304952E-01  1.11764424E+01
  11   11   11     Zn   30  --   1.02487141E+02  2.77283792E+01 -1.73259340E+00  1.11759407E+01
  12   12   12     Zn   30  --   1.02335409E+02  2.85015233E+01 -8.13971487E-01  1.11764461E+01
  13   13   13     I    53  --   2.77658913E+02  7.81664291E+01 -4.38192941E+01  7.48648562E+00
  14   14   14     I    53  --   2.73047890E+02  5.23056692E+01 -1.45217739E+00  7.48709383E+00
  15   15   15     I    53  --   3.12318179E+02  5.19240440E+01 -3.99165945E+00  7.42141858E+00
  16   16   16     I    53  --   2.76100592E+02  5.15485807E+01 -3.83487219E+00  7.48913963E+00
  17   17   17     I    53  --   2.69887583E+02  5.20758120E+01  2.74947448E+00  7.43920062E+00
  18   18   18     I    53  --   2.70222004E+02  5.37144326E+01  1.10965009E+00  7.43717679E+00
  19   19   19     I    53  --   2.75092881E+02  5.14718779E+01 -1.53050565E-01  7.48835955E+00
  20   20   20     I    53  --   3.09282425E+02  5.22457999E+01 -4.37324151E+00  7.42144966E+00
  21   21   21     I    53  --   3.20921456E+02  5.20469241E+01  5.64152540E+00  7.40421437E+00
  22   22   22     I    53  --   3.25148183E+02  5.13482633E+01  6.95975391E+00  7.40418393E+00
  23   23   23     I    53  --   2.96688883E+02  5.17637539E+01 -2.49912459E+00  7.48844598E+00
  24   24   24     I    53  --   2.98141107E+02  5.22624493E+01  3.42366568E+00  7.44344142E+00
  25   25   25     I    53  --   2.74358275E+02  5.17869464E+01  4.14156854E+00  7.43496209E+00
  26   26   26     I    53  --   2.70504705E+02  5.15353169E+01 -8.36821170E-01  7.43979320E+00
  27   27   27     I    53  --   3.13775916E+02  5.40155662E+01 -6.73044878E+00  7.42323608E+00
  28   28   28     I    53  --   2.72973603E+02  5.19909416E+01 -4.44137300E+00  7.48625656E+00
  29   29   29     I    53  --   2.72524970E+02  5.24190108E+01  2.44768269E+00  7.44252874E+00
  30   30   30     I    53  --   2.70217267E+02  5.39361102E+01  7.00105909E-01  7.43677876E+00
  31   31   31     I    53  --   2.72133650E+02  5.11354256E+01  2.46006959E+00  7.43865965E+00
  32   32   32     I    53  --   3.09136435E+02  5.22306947E+01 -4.62573194E+00  7.42123106E+00
  33   33   33     I    53  --   3.20922343E+02  5.19607449E+01  5.62925668E+00  7.40417311E+00
  34   34   34     I    53  --   3.24390069E+02  5.13594926E+01  7.42220648E+00  7.40384653E+00
  35   35   35     I    53  --   2.96683926E+02  5.18592014E+01 -2.37280787E+00  7.48775459E+00
  36   36   36     I    53  --   3.00378151E+02  5.26864928E+01  3.71548572E+01  7.48974885E+00
------------------------------------------------------------------------------------------------
  Sum                            8.10745744E+03  1.60837859E+03  1.99733563E-11  3.51999997E+02
```

The error bar is the root of the sum of the squares of the two changes in each element's mean. It covers the settings and the choice between these two functionals, and not the choice of how to divide space.

| Element | First run (e) | Lighter settings (e) | HSE06 (e) | ± |
| --- | --- | --- | --- | --- |
| Zn | +0.795 | +0.801 | +0.824 | 0.023 |
| Fe | +1.055 | +1.069 | +1.055 | 0.020 |
| Ni | +0.810 | +0.823 | +0.801 | 0.025 |
| I | -0.443 | -0.449 | -0.447 | 0.006 |

Hirshfeld's rule divides space otherwise. It shares the density at each point among the atoms in proportion to their free, neutral densities, and usually gives smaller charges. Here it was applied to the smooth valence density of the first run.

```
* Integrated atomic properties
# Integrable properties 1 to 4
# Id   cp   ncp   Name  Z   mult     Volume            Pop             Lap          electrons
  1    1    1      Fe   26  --   1.44616902E+02  2.66997947E+01  9.22927989E-01  1.58485926E+01
  2    2    2      Fe   26  --   1.43966387E+02  2.59143832E+01  9.27351547E-01  1.58463678E+01
  3    3    3      Fe   26  --   1.43085469E+02  2.51595681E+01  9.28172565E-01  1.58477449E+01
  4    4    4      Fe   26  --   1.43938785E+02  2.63900811E+01  9.24408853E-01  1.58459222E+01
  5    5    5      Ni   28  --   1.26260673E+02  2.72838355E+01  4.66263983E-01  1.79024904E+01
  6    6    6      Ni   28  --   1.26396294E+02  2.76982978E+01  4.55584840E-01  1.79051258E+01
  7    7    7      Ni   28  --   1.26782887E+02  2.73437569E+01  4.58646511E-01  1.79049421E+01
  8    8    8      Ni   28  --   1.26342668E+02  2.78510180E+01  4.54030147E-01  1.79051310E+01
  9    9    9      Zn   30  --   1.49926119E+02  2.96193993E+01  1.06550589E-01  1.17558415E+01
  10   10   10     Zn   30  --   1.49458050E+02  3.50411683E+01  7.45445552E-02  1.17557868E+01
  11   11   11     Zn   30  --   1.49805346E+02  2.93634012E+01  1.09810566E-01  1.17555422E+01
  12   12   12     Zn   30  --   1.49471771E+02  3.51361560E+01  7.43724453E-02  1.17557948E+01
  13   13   13     I    53  --   2.52994140E+02  5.22856326E+01 -3.90116975E-01  7.06414566E+00
  14   14   14     I    53  --   2.48140570E+02  5.16336679E+01 -3.85397600E-01  7.06669118E+00
  15   15   15     I    53  --   2.88677697E+02  5.13927351E+01 -6.58785872E-02  7.12734156E+00
  16   16   16     I    53  --   2.50646286E+02  5.13001655E+01 -3.87040307E-01  7.07064888E+00
  17   17   17     I    53  --   2.47327895E+02  5.23128135E+01 -3.04292999E-01  7.05504040E+00
  18   18   18     I    53  --   2.47666876E+02  5.12832484E+01 -3.01709511E-01  7.05405956E+00
  19   19   19     I    53  --   2.49744767E+02  5.12951288E+01 -3.89630530E-01  7.06352748E+00
  20   20   20     I    53  --   2.85517231E+02  5.38209084E+01 -5.55853293E-02  7.12666493E+00
  21   21   21     I    53  --   2.98049663E+02  5.16235756E+01 -2.76785233E-02  7.11781195E+00
  22   22   22     I    53  --   3.02100179E+02  5.23212680E+01 -3.08136733E-02  7.11795873E+00
  23   23   23     I    53  --   2.70208558E+02  5.30840721E+01 -3.85736395E-01  7.06998171E+00
  24   24   24     I    53  --   2.73298664E+02  5.13424358E+01 -3.11742519E-01  7.06211901E+00
  25   25   25     I    53  --   2.52126126E+02  5.18207718E+01 -2.99831462E-01  7.05427329E+00
  26   26   26     I    53  --   2.47832913E+02  5.20255415E+01 -3.06511247E-01  7.05922666E+00
  27   27   27     I    53  --   2.89867033E+02  5.13536104E+01 -7.09822694E-02  7.12779228E+00
  28   28   28     I    53  --   2.48099905E+02  5.13030587E+01 -3.82500832E-01  7.06771883E+00
  29   29   29     I    53  --   2.49419133E+02  5.27205085E+01 -3.09624468E-01  7.05763384E+00
  30   30   30     I    53  --   2.47674983E+02  5.13114383E+01 -3.02038809E-01  7.05316236E+00
  31   31   31     I    53  --   2.49196518E+02  5.12904481E+01 -3.02941255E-01  7.05659215E+00
  32   32   32     I    53  --   2.85424389E+02  5.30768589E+01 -5.46408877E-02  7.12661248E+00
  33   33   33     I    53  --   2.98050822E+02  5.15898995E+01 -2.84452076E-02  7.11775482E+00
  34   34   34     I    53  --   3.01475140E+02  5.27097422E+01 -3.12669501E-02  7.11786056E+00
  35   35   35     I    53  --   2.70203093E+02  5.44156455E+01 -3.88380219E-01  7.06901557E+00
  36   36   36     I    53  --   2.73663515E+02  5.17718755E+01 -3.89878036E-01  7.06708215E+00
------------------------------------------------------------------------------------------------
  Sum                            8.10745744E+03  1.59258591E+03  1.80807036E-11  3.51999998E+02
```

critic2 took 28.3 s, reading the grids included, with 16 threads (Intel(R) Xeon(R) Processor).

| Element | Valence | Mean N | Hirshfeld charge (e) | Bader charge (e) |
| --- | --- | --- | --- | --- |
| Zn | 12 | 11.756 | +0.244 | +0.795 |
| Fe | 16 | 15.847 | +0.153 | +1.055 |
| Ni | 18 | 17.904 | +0.096 | +0.810 |
| I | 7 | 7.082 | -0.082 | -0.443 |

The nominal charges are oxidation states that were assumed with the composition, and not calculated, so they need not be this structure's. Against them the mean Bader charges are Zn +0.80 for +2 (40%), Fe +1.05 for +2 (53%), Ni +0.81 for +2 (41%) and I -0.44 for -1 (44%).

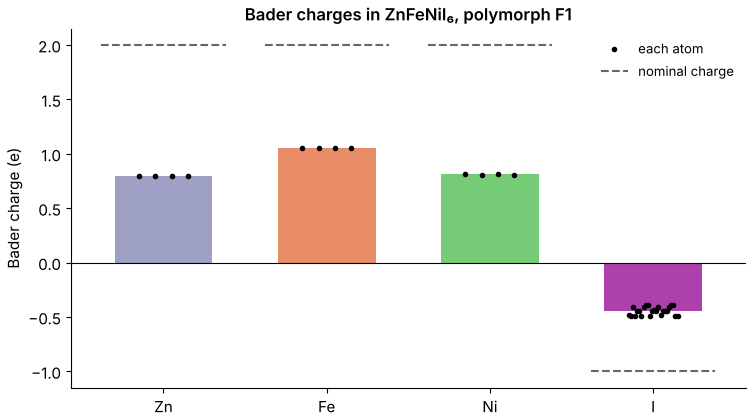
The Bader charge of each atom (dots) and each element's mean (bars), with the assumed nominal charges (dashed).

Neighbours are pairs with no third atom in the sphere that they span, and within 1.2 times either atom's nearest distance, with each distance scaled by the two covalent radii. A contact with under a fifth of the density of the densest one between the same elements is left out, as is one whose line dips twice. Along each pair's straight line the density of all electrons was interpolated, and its least value found. That lies close to the bond critical point of an unbent bond. It is low where closed shells touch, and higher where electrons are shared. Its place divides the distance into two radii.

| Pair | Distance (Å) | In the cell | Least density (e/Å³) | First radius (Å) | Second radius (Å) |
| --- | --- | --- | --- | --- | --- |
| Zn1–I9 | 2.596 | 1 | 0.396 | 1.12 | 1.48 |
| Zn2–I10 | 2.596 | 1 | 0.396 | 1.12 | 1.48 |
| Zn3–I21 | 2.596 | 1 | 0.396 | 1.12 | 1.48 |
| Zn4–I22 | 2.596 | 1 | 0.396 | 1.12 | 1.48 |
| Zn2–I21 | 2.609 | 1 | 0.387 | 1.12 | 1.49 |
| Zn4–I9 | 2.609 | 1 | 0.387 | 1.12 | 1.49 |
| Zn1–I10 | 2.610 | 1 | 0.386 | 1.12 | 1.49 |
| Zn3–I22 | 2.610 | 1 | 0.386 | 1.12 | 1.49 |
| Zn1–I3 | 2.616 | 1 | 0.382 | 1.12 | 1.49 |
| Zn2–I8 | 2.619 | 1 | 0.380 | 1.13 | 1.49 |
| Zn2–I20 | 2.619 | 1 | 0.380 | 1.13 | 1.49 |
| Zn3–I15 | 2.619 | 1 | 0.379 | 1.13 | 1.49 |
| Zn3–I3 | 2.619 | 1 | 0.379 | 1.13 | 1.49 |
| Zn4–I20 | 2.619 | 1 | 0.380 | 1.13 | 1.49 |
| Zn4–I8 | 2.619 | 1 | 0.379 | 1.13 | 1.49 |
| Zn1–I15 | 2.621 | 1 | 0.378 | 1.13 | 1.49 |
| Ni3–I13 | 2.751 | 1 | 0.285 | 1.13 | 1.62 |
| Ni1–I13 | 2.760 | 1 | 0.282 | 1.13 | 1.63 |
| Ni3–I19 | 2.760 | 1 | 0.280 | 1.13 | 1.63 |
| Ni4–I16 | 2.764 | 1 | 0.278 | 1.13 | 1.63 |
| Ni1–I19 | 2.765 | 1 | 0.280 | 1.13 | 1.63 |
| Ni4–I23 | 2.765 | 1 | 0.278 | 1.13 | 1.63 |
| Ni4–I18 | 2.766 | 1 | 0.279 | 1.13 | 1.63 |
| Ni2–I4 | 2.768 | 1 | 0.277 | 1.13 | 1.63 |
| Ni2–I11 | 2.768 | 1 | 0.277 | 1.13 | 1.63 |
| Ni2–I6 | 2.768 | 1 | 0.278 | 1.13 | 1.63 |
| Ni2–I18 | 2.768 | 1 | 0.276 | 1.13 | 1.63 |
| Ni1–I14 | 2.770 | 1 | 0.275 | 1.14 | 1.63 |
| Ni4–I6 | 2.770 | 1 | 0.275 | 1.14 | 1.63 |
| Ni2–I5 | 2.771 | 1 | 0.274 | 1.14 | 1.63 |
| Ni3–I14 | 2.771 | 1 | 0.277 | 1.14 | 1.63 |
| Ni3–I2 | 2.775 | 1 | 0.272 | 1.14 | 1.64 |
| Ni4–I5 | 2.775 | 1 | 0.274 | 1.14 | 1.64 |
| Ni3–I12 | 2.776 | 1 | 0.274 | 1.14 | 1.64 |
| Ni4–I17 | 2.779 | 1 | 0.270 | 1.14 | 1.64 |
| Ni1–I1 | 2.780 | 1 | 0.269 | 1.14 | 1.64 |
| Ni2–I17 | 2.781 | 1 | 0.271 | 1.14 | 1.64 |
| Ni1–I12 | 2.783 | 1 | 0.269 | 1.14 | 1.64 |
| Ni1–I7 | 2.790 | 1 | 0.264 | 1.14 | 1.65 |
| Ni3–I24 | 2.793 | 1 | 0.263 | 1.15 | 1.65 |
| Fe4–I5 | 2.794 | 1 | 0.276 | 1.17 | 1.62 |
| Fe2–I6 | 2.796 | 1 | 0.273 | 1.17 | 1.62 |
| Fe2–I17 | 2.797 | 1 | 0.273 | 1.17 | 1.62 |
| Fe1–I7 | 2.798 | 1 | 0.285 | 1.18 | 1.62 |
| Fe4–I18 | 2.798 | 1 | 0.273 | 1.18 | 1.62 |
| Fe3–I24 | 2.807 | 1 | 0.281 | 1.18 | 1.63 |
| Fe1–I1 | 2.808 | 1 | 0.280 | 1.18 | 1.63 |
| Fe3–I2 | 2.816 | 1 | 0.277 | 1.18 | 1.63 |
| Fe3–I19 | 2.824 | 1 | 0.259 | 1.19 | 1.64 |
| Fe3–I13 | 2.826 | 1 | 0.258 | 1.19 | 1.64 |
| Fe1–I14 | 2.827 | 1 | 0.258 | 1.19 | 1.64 |
| Fe1–I12 | 2.833 | 1 | 0.255 | 1.19 | 1.64 |
| Fe2–I16 | 2.838 | 1 | 0.265 | 1.19 | 1.65 |
| Fe4–I16 | 2.839 | 1 | 0.250 | 1.19 | 1.65 |
| Fe3–I7 | 2.840 | 1 | 0.249 | 1.19 | 1.65 |
| Fe3–I1 | 2.841 | 1 | 0.249 | 1.19 | 1.65 |
| Fe1–I2 | 2.842 | 1 | 0.248 | 1.19 | 1.65 |
| Fe2–I11 | 2.844 | 1 | 0.248 | 1.19 | 1.65 |
| Fe2–I23 | 2.845 | 1 | 0.261 | 1.19 | 1.65 |
| Fe4–I11 | 2.845 | 1 | 0.260 | 1.19 | 1.65 |
| Fe4–I4 | 2.845 | 1 | 0.261 | 1.19 | 1.65 |
| Fe4–I23 | 2.846 | 1 | 0.247 | 1.20 | 1.65 |
| Fe2–I4 | 2.848 | 1 | 0.246 | 1.20 | 1.65 |
| Fe1–I24 | 2.850 | 1 | 0.245 | 1.20 | 1.65 |

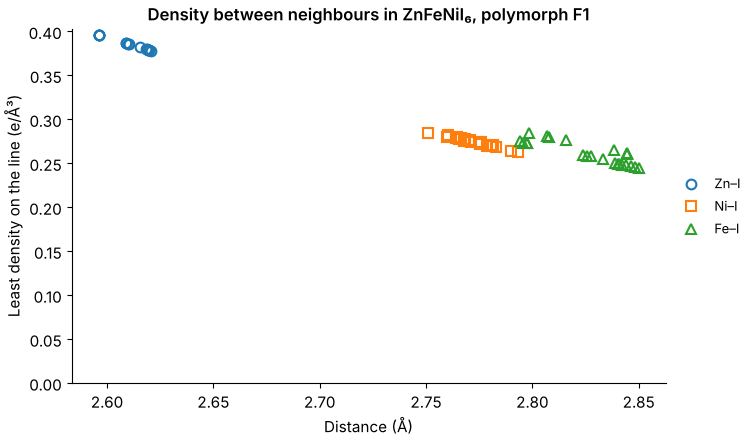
The least electron density on the straight line between each pair of neighbours, against their distance.

This is the density in e/Å³ along the densest contact of each pair of elements, against the share of the way from the first atom to the second.

| Share | Zn–I, 2.60 Å | Ni–I, 2.75 Å | Fe–I, 2.80 Å |
| --- | --- | --- | --- |
| 0.15 | 20.8 | 14.2 | 13.4 |
| 0.20 | 6.58 | 4.57 | 4.88 |
| 0.25 | 2.22 | 1.52 | 1.72 |
| 0.30 | 0.927 | 0.624 | 0.7 |
| 0.35 | 0.526 | 0.355 | 0.378 |
| 0.40 | 0.41 | 0.287 | 0.291 |
| 0.45 | 0.402 | 0.299 | 0.294 |
| 0.50 | 0.455 | 0.355 | 0.345 |
| 0.55 | 0.556 | 0.453 | 0.439 |
| 0.60 | 0.717 | 0.608 | 0.588 |
| 0.65 | 0.982 | 0.846 | 0.815 |
| 0.70 | 1.57 | 1.3 | 1.23 |
| 0.75 | 3.46 | 2.65 | 2.45 |
| 0.80 | 10.2 | 7.79 | 7.18 |
| 0.85 | 27.9 | 23.9 | 22.8 |

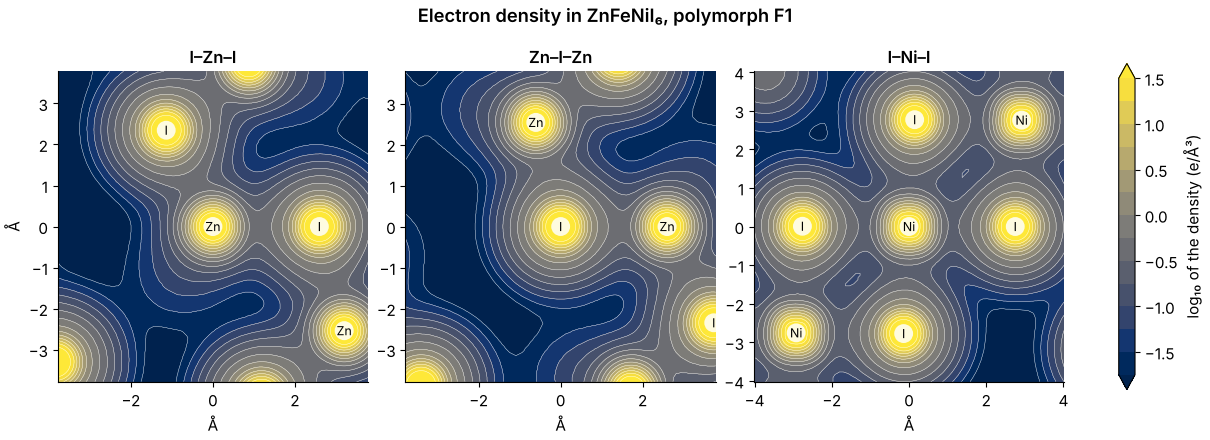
The density of all electrons in planes through I–Zn–I, Zn–I–Zn and I–Ni–I, with contours a quarter of a decade apart. Atoms within 0.35 Å of a plane are labelled.

The electron localisation function, ELF, is near 1 where electrons pair, 0.5 in a uniform gas, and near 0 between closed shells. It was found from the smooth valence orbitals, as the mean of the two spins', on a grid of 48×48×140 points, so it is only qualitative near a nucleus, and means nothing inside the cores. These are its values along the same lines.

| Share | Zn–I | Ni–I | Fe–I |
| --- | --- | --- | --- |
| 0.25 | 0.13 | 0.18 | 0.40 |
| 0.30 | 0.18 | 0.10 | 0.18 |
| 0.35 | 0.19 | 0.08 | 0.14 |
| 0.40 | 0.24 | 0.18 | 0.27 |
| 0.45 | 0.47 | 0.43 | 0.50 |
| 0.50 | 0.70 | 0.69 | 0.69 |
| 0.55 | 0.82 | 0.83 | 0.82 |
| 0.60 | 0.85 | 0.88 | 0.88 |
| 0.65 | 0.86 | 0.89 | 0.89 |
| 0.70 | 0.83 | 0.88 | 0.87 |
| 0.75 | 0.79 | 0.84 | 0.84 |

| Pair | Mean ELF where the density is least |
| --- | --- |
| Zn–I | 0.35 |
| Ni–I | 0.22 |
| Fe–I | 0.27 |

Its maxima above 0.6 that lie over 0.45 Å from every nucleus mark bonding pairs, lone pairs, or the closed outer shell of an anion or a cation. One this close to a heavy atom can lie inside its core. In a void with almost no density the function is unreliable. Those over 0.5 Å beyond the nearest atom's covalent radius aren't listed. This is the highest beside each site.

| Nearest site | ELF | Fractional position | Distance (Å) | Next nearest | Its distance (Å) |
| --- | --- | --- | --- | --- | --- |
| I10 | 0.92 | 0.604 0.000 0.579 | 0.95 | Zn1 | 2.96 |
| I22 | 0.92 | 0.104 0.500 0.579 | 0.95 | Zn3 | 2.96 |
| I21 | 0.92 | 0.708 0.458 0.421 | 0.97 | Zn3 | 2.93 |
| I9 | 0.92 | 0.208 0.958 0.421 | 0.97 | Zn1 | 2.93 |
| I3 | 0.92 | 0.500 0.625 0.650 | 0.97 | Zn3 | 2.95 |
| I15 | 0.92 | 0.000 0.125 0.650 | 0.97 | Zn1 | 2.95 |
| I20 | 0.92 | 0.375 0.354 0.343 | 1.03 | Zn2 | 3.01 |
| I8 | 0.92 | 0.875 0.854 0.343 | 1.03 | Zn4 | 3.01 |
| I18 | 0.92 | 0.042 0.479 0.271 | 0.98 | I20 | 3.27 |
| I6 | 0.92 | 0.542 0.979 0.271 | 0.98 | I8 | 3.27 |
| I13 | 0.92 | 0.125 0.750 0.729 | 0.97 | I3 | 3.23 |
| I19 | 0.92 | 0.667 0.521 0.957 | 0.94 | Ni3 | 3.20 |
| I12 | 0.92 | 0.625 0.750 0.729 | 0.94 | Ni1 | 3.29 |
| I14 | 0.92 | 0.167 0.521 0.957 | 0.93 | Ni1 | 3.20 |
| I5 | 0.92 | 0.479 0.833 0.036 | 1.04 | I2 | 3.34 |
| I17 | 0.91 | 0.979 0.333 0.036 | 1.03 | Ni4 | 3.37 |
| I11 | 0.91 | 0.062 0.021 0.279 | 1.04 | Ni2 | 3.35 |
| I23 | 0.91 | 0.562 0.521 0.279 | 1.04 | Ni4 | 3.34 |
| I2 | 0.91 | 0.688 0.958 0.964 | 1.01 | Ni3 | 3.38 |
| I16 | 0.91 | 0.958 0.812 0.036 | 1.00 | Ni4 | 3.34 |
| I24 | 0.91 | 0.083 0.312 0.721 | 1.03 | Ni3 | 3.41 |
| I4 | 0.91 | 0.458 0.312 0.036 | 1.00 | Ni2 | 3.34 |
| I7 | 0.91 | 0.188 0.958 0.964 | 1.00 | Ni1 | 3.39 |
| I1 | 0.91 | 0.562 0.312 0.729 | 0.93 | I3 | 3.21 |
| Fe1 | 0.69 | 0.375 0.104 0.829 | 0.47 | I12 | 2.51 |
| Fe2 | 0.68 | 0.750 0.208 0.143 | 0.46 | I17 | 2.48 |
| Fe3 | 0.68 | 0.875 0.104 0.829 | 0.48 | I13 | 2.50 |
| Fe4 | 0.68 | 0.250 0.708 0.143 | 0.46 | I5 | 2.47 |

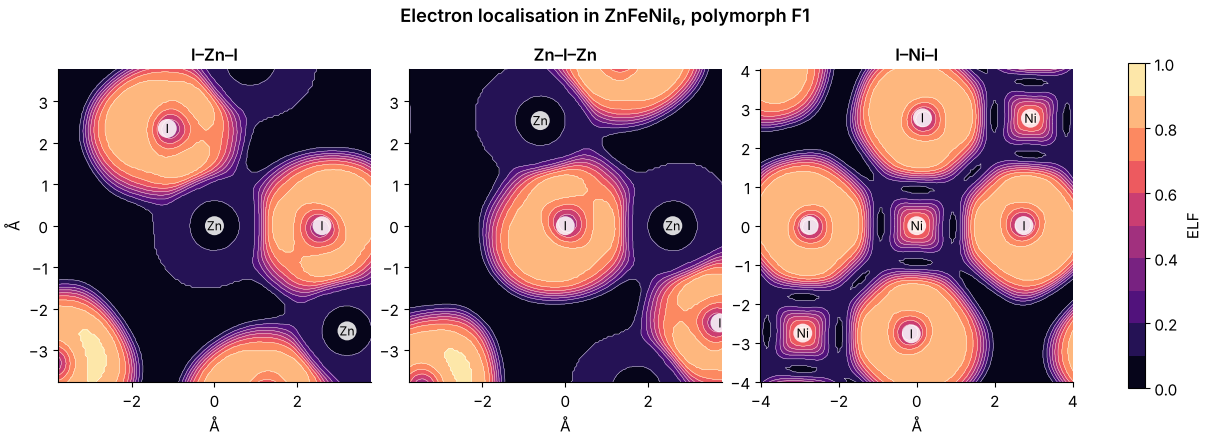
The electron localisation function of the valence electrons in planes through I–Zn–I, Zn–I–Zn and I–Ni–I. Atoms within 0.35 Å of a plane are labelled, and values inside their cores mean nothing. Any specks or ragged edges where the density is low are numerical noise.

VASP averages an electron's electrostatic energy in the smooth density over a small sphere round each nucleus. Between atoms of one element, a lower energy tends to bind the core electrons more tightly. It isn't a core level, which also feels exchange and correlation, and the true shape of the atom's own shells inside its sphere. So calculated core levels can split by more or less. These are VASP's values in eV, with the atoms in order of atomic number.

```
 average (electrostatic) potential at core
       1 -93.0469       2 -93.0688       3 -93.0649       4 -93.0779       5 -90.9694
       6 -90.9456       7 -90.9426       8 -90.9503       9 -70.6540      10 -70.6597
      11 -70.6551      12 -70.6591      13 -97.2739      14 -97.2571      15 -97.1732
      16 -97.2353      17 -97.2828      18 -97.2809      19 -97.2954      20 -97.1890
      21 -97.2332      22 -97.2290      23 -97.2432      24 -97.2302      25 -97.2771
      26 -97.2446      27 -97.1793      28 -97.2500      29 -97.2698      30 -97.2907
      31 -97.2734      32 -97.1897      33 -97.2339      34 -97.2278      35 -97.2519
      36 -97.2588
```

| Site | Energy at the core (eV) | Below the element's mean (eV) | Madelung potential of the Bader charges (V) | Of the nominal charges (V) |
| --- | --- | --- | --- | --- |
| Zn1 | -70.654 | 0.00 | -5.57 | -13.56 |
| Zn2 | -70.660 | 0.00 | -5.55 | -13.54 |
| Zn3 | -70.655 | 0.00 | -5.59 | -13.57 |
| Zn4 | -70.659 | 0.00 | -5.55 | -13.54 |
| Fe1 | -93.047 | -0.02 | -6.75 | -13.27 |
| Fe2 | -93.069 | 0.00 | -6.73 | -13.23 |
| Fe3 | -93.065 | 0.00 | -6.75 | -13.31 |
| Fe4 | -93.078 | +0.01 | -6.73 | -13.24 |
| Ni1 | -90.969 | +0.02 | -5.65 | -13.74 |
| Ni2 | -90.946 | -0.01 | -5.62 | -13.76 |
| Ni3 | -90.943 | -0.01 | -5.65 | -13.74 |
| Ni4 | -90.950 | 0.00 | -5.63 | -13.77 |
| I1 | -97.274 | +0.03 | +4.61 | +9.15 |
| I2 | -97.257 | +0.01 | +4.64 | +9.26 |
| I3 | -97.173 | -0.07 | +3.11 | +8.25 |
| I4 | -97.235 | -0.01 | +4.67 | +9.25 |
| I5 | -97.283 | +0.04 | +4.25 | +9.50 |
| I6 | -97.281 | +0.04 | +4.23 | +9.40 |
| I7 | -97.295 | +0.05 | +4.72 | +9.35 |
| I8 | -97.189 | -0.06 | +3.18 | +8.31 |
| I9 | -97.233 | -0.01 | +3.68 | +9.81 |
| I10 | -97.229 | -0.02 | +3.69 | +9.82 |
| I11 | -97.243 | 0.00 | +4.72 | +9.40 |
| I12 | -97.230 | -0.01 | +4.28 | +9.50 |
| I13 | -97.277 | +0.03 | +4.18 | +9.37 |
| I14 | -97.245 | 0.00 | +4.21 | +9.40 |
| I15 | -97.179 | -0.07 | +3.16 | +8.27 |
| I16 | -97.250 | +0.01 | +4.63 | +9.26 |
| I17 | -97.270 | +0.03 | +4.29 | +9.49 |
| I18 | -97.291 | +0.05 | +4.23 | +9.41 |
| I19 | -97.273 | +0.03 | +4.28 | +9.52 |
| I20 | -97.190 | -0.05 | +3.18 | +8.31 |
| I21 | -97.234 | -0.01 | +3.68 | +9.81 |
| I22 | -97.228 | -0.02 | +3.67 | +9.80 |
| I23 | -97.252 | +0.01 | +4.72 | +9.40 |
| I24 | -97.259 | +0.01 | +4.72 | +9.38 |

The Madelung potentials are Ewald sums over point charges at the other nuclei. A higher one binds electrons more tightly, but it leaves out the atom's own charge and the shapes of its neighbours, so it need not follow small shifts. Their energy, E = ½ Σ qV, is -1.51 eV per atom with the Bader charges and -7.60 with the nominal ones.

## Thermal expansion and heat capacity of polymorph F1

The phonons here are calculated in the learned interatomic potential that was used for the structure search.

A harmonic crystal doesn't expand. A real one does because its frequencies change with strain, so that straining it can lower the phonons' free energy at the cost of some elastic energy. Two routes are taken. The first expands to first order about the static structure, which gives every direction. The second finds the least of the free energy over several volumes, which also gives the bulk modulus against temperature, but it keeps the static shape of the cell at each volume. Neither includes the change of frequency that the phonons' own amplitudes bring.

Polymorph F1 is an ensemble of orderings, and the values are those of ordering F1-11 (P1, 36 atoms) alone. It stands for 96% of the weight at 300 K, which is its own and that of any other orderings that weren't calculated and are assigned to it. It is periodic, so disorder among the sites isn't included.

### Polymorph F1

The ordering (P1, 36 atoms) was taken from DFT and relaxed again in the learned potential, since phonons need a structure at rest in the forces that are used. Its volume went from 33.372 to 32.613 Å³ per atom, a change of −2.3%, and the furthest that an atom moved within the cell was 0.076 Å. The conventional cell is then a = 7.974, b = 7.984 and c = 21.372 Å, with α = 87.5°, β = 82.0° and γ = 60.7°.

The force constants come from moving each of the 36 atoms of the primitive cell by ±0.02 Å along three axes, in a supercell of 252 atoms whose shortest repeat is 21.1 Å. On a mesh of 12×12×4 wave vectors, which avoids Γ, the frequencies reach 6.41 THz and average 3.14 THz. The lowest is 0.10 THz, so none is imaginary.

The mesh's modes are spread as follows, per atom of the crystal. Each mode is divided among the elements by their shares of its kinetic energy.

| Frequency (THz) | All | Fe | Ni | Zn | I |
| --- | --- | --- | --- | --- | --- |
| 0.00 to 0.21 | 0.0019 | 0.0001 | 0.0001 | 0.0002 | 0.0016 |
| 0.21 to 0.43 | 0.0086 | 0.0005 | 0.0005 | 0.0007 | 0.0069 |
| 0.43 to 0.64 | 0.0284 | 0.0013 | 0.0013 | 0.0029 | 0.0228 |
| 0.64 to 0.85 | 0.0571 | 0.0026 | 0.0022 | 0.0063 | 0.0460 |
| 0.85 to 1.07 | 0.0829 | 0.0041 | 0.0029 | 0.0082 | 0.0677 |
| 1.07 to 1.28 | 0.1123 | 0.0041 | 0.0033 | 0.0132 | 0.0917 |
| 1.28 to 1.50 | 0.1535 | 0.0048 | 0.0040 | 0.0162 | 0.1285 |
| 1.50 to 1.71 | 0.1152 | 0.0069 | 0.0049 | 0.0106 | 0.0927 |
| 1.71 to 1.92 | 0.1533 | 0.0088 | 0.0059 | 0.0149 | 0.1236 |
| 1.92 to 2.14 | 0.1871 | 0.0109 | 0.0088 | 0.0154 | 0.1520 |
| 2.14 to 2.35 | 0.2156 | 0.0093 | 0.0039 | 0.0106 | 0.1918 |
| 2.35 to 2.56 | 0.2523 | 0.0094 | 0.0047 | 0.0053 | 0.2330 |
| 2.56 to 2.78 | 0.0992 | 0.0046 | 0.0033 | 0.0003 | 0.0908 |
| 2.78 to 2.99 | 0.1041 | 0.0075 | 0.0045 | 0.0001 | 0.0920 |
| 2.99 to 3.21 | 0.0954 | 0.0084 | 0.0042 | 0.0001 | 0.0826 |
| 3.21 to 3.42 | 0.0408 | 0.0002 | 0.0001 | 0.0000 | 0.0405 |
| 3.42 to 3.63 | 0.1936 | 0.0012 | 0.0006 | 0.0004 | 0.1915 |
| 3.63 to 3.85 | 0.0469 | 0.0001 | 0.0001 | 0.0010 | 0.0457 |
| 3.85 to 4.06 | 0.0997 | 0.0277 | 0.0082 | 0.0011 | 0.0626 |
| 4.06 to 4.27 | 0.1591 | 0.0497 | 0.0661 | 0.0002 | 0.0431 |
| 4.27 to 4.49 | 0.1319 | 0.0353 | 0.0680 | 0.0001 | 0.0287 |
| 4.49 to 4.70 | 0.0733 | 0.0221 | 0.0365 | 0.0002 | 0.0146 |
| 4.70 to 4.92 | 0.0694 | 0.0156 | 0.0215 | 0.0146 | 0.0178 |
| 4.92 to 5.13 | 0.0967 | 0.0293 | 0.0316 | 0.0142 | 0.0216 |
| 5.13 to 5.34 | 0.1488 | 0.0422 | 0.0319 | 0.0368 | 0.0379 |
| 5.34 to 5.56 | 0.1086 | 0.0234 | 0.0126 | 0.0458 | 0.0268 |
| 5.56 to 5.77 | 0.0552 | 0.0029 | 0.0015 | 0.0344 | 0.0164 |
| 5.77 to 5.98 | 0.0598 | 0.0001 | 0.0000 | 0.0424 | 0.0173 |
| 5.98 to 6.20 | 0.0309 | 0.0001 | 0.0000 | 0.0232 | 0.0075 |
| 6.20 to 6.41 | 0.0185 | 0.0001 | 0.0000 | 0.0141 | 0.0043 |

#### Heat capacity and entropy

With x = hν/kT, a mode adds k·x²eˣ/(eˣ − 1)² to the heat capacity, k[x/(eˣ − 1) − ln(1 − e⁻ˣ)] to the entropy, and hν/2 + kT ln(1 − e⁻ˣ) to the free energy. These are averaged over the mesh, and given per atom. The mean square frequency is 12.08 THz², which corresponds to a Debye temperature of (h/k)·√(5⟨ν²⟩/3) = 215 K.

| T (K) | Free energy (meV) | Energy (meV) | Entropy (k) | Cv (k) | Cv (J/(g K)) |
| --- | --- | --- | --- | --- | --- |
| 0 | 19.48 | 19.48 | 0.0000 | 0.0000 | 0.0000 |
| 30 | 19.11 | 20.29 | 0.4541 | 0.8651 | 0.0688 |
| 40 | 18.59 | 21.20 | 0.7572 | 1.2509 | 0.0994 |
| 50 | 17.80 | 22.42 | 1.0724 | 1.5755 | 0.1252 |
| 75 | 14.67 | 26.48 | 1.8272 | 2.1312 | 0.1694 |
| 100 | 10.00 | 31.43 | 2.4866 | 2.4379 | 0.1938 |
| 125 | 4.02 | 36.89 | 3.0512 | 2.6134 | 0.2077 |
| 150 | −3.09 | 42.64 | 3.5378 | 2.7201 | 0.2162 |
| 200 | −20.13 | 54.64 | 4.3383 | 2.8356 | 0.2254 |
| 250 | −40.24 | 66.99 | 4.9778 | 2.8925 | 0.2299 |
| 300 | −62.87 | 79.53 | 5.5083 | 2.9245 | 0.2325 |
| 350 | −87.60 | 92.18 | 5.9607 | 2.9441 | 0.2340 |
| 400 | −114.15 | 104.89 | 6.3547 | 2.9570 | 0.2351 |
| 450 | −142.30 | 117.65 | 6.7035 | 2.9658 | 0.2358 |
| 500 | −171.86 | 130.45 | 7.0164 | 2.9722 | 0.2363 |
| 600 | −234.74 | 156.10 | 7.5591 | 2.9806 | 0.2369 |
| 700 | −301.91 | 181.81 | 8.0190 | 2.9857 | 0.2373 |
| 800 | −372.76 | 207.55 | 8.4179 | 2.9890 | 0.2376 |
| 900 | −446.85 | 233.32 | 8.7701 | 2.9912 | 0.2378 |
| 1000 | −523.81 | 259.10 | 9.0853 | 2.9929 | 0.2379 |

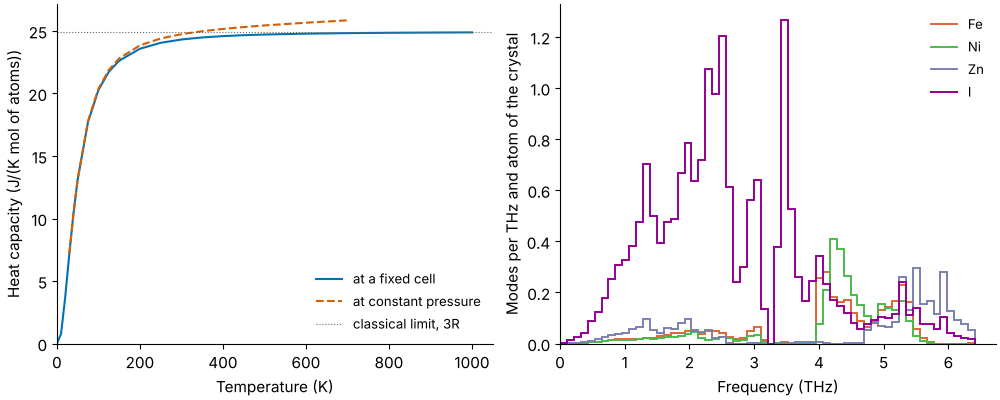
The lattice's heat capacity in F1 (left), and the density of the phonons from which it comes, divided among the elements by their shares of each mode's kinetic energy (right). The curve at constant pressure ends before the strain from warming passes 1.7% in the mean or 3% in one direction.

#### Stiffness

The cell was strained by ±0.6% in each of the six Voigt directions, with shears as engineering strains, and its atoms were relaxed each time. x, y and z are the Cartesian axes in which the conventional cell's unit vectors are a = (1.000, 0.001, 0.000), b = (0.489, 0.872, 0.001), c = (0.140, −0.029, 0.990). Stresses are in GPa, and positive in tension.

| Strain | xx | yy | zz | yz | xz | xy | Energy (meV/atom) | Largest shift (Å) |
| --- | --- | --- | --- | --- | --- | --- | --- | --- |
| +xx | 0.312 | 0.115 | 0.042 | −0.002 | 0.000 | 0.007 | 0.192 | 0.013 |
| −xx | −0.328 | −0.117 | −0.046 | 0.003 | 0.000 | −0.007 | 0.199 | 0.013 |
| +yy | 0.113 | 0.320 | 0.040 | 0.001 | −0.001 | −0.014 | 0.197 | 0.012 |
| −yy | −0.119 | −0.332 | −0.042 | −0.002 | 0.001 | 0.014 | 0.202 | 0.012 |
| +zz | 0.042 | 0.040 | 0.073 | 0.000 | 0.000 | 0.002 | 0.047 | 0.023 |
| −zz | −0.045 | −0.042 | −0.078 | 0.000 | −0.001 | −0.002 | 0.049 | 0.023 |
| +yz | −0.003 | 0.002 | −0.001 | 0.035 | −0.005 | 0.000 | 0.023 | 0.012 |
| −yz | 0.002 | −0.002 | −0.001 | −0.035 | 0.005 | −0.001 | 0.023 | 0.013 |
| +xz | 0.000 | −0.002 | 0.000 | −0.004 | 0.029 | −0.001 | 0.020 | 0.014 |
| −xz | 0.000 | 0.001 | −0.001 | 0.005 | −0.030 | 0.001 | 0.020 | 0.014 |
| +xy | 0.007 | −0.016 | 0.003 | 0.001 | −0.001 | 0.110 | 0.068 | 0.014 |
| −xy | −0.007 | 0.012 | −0.003 | −0.001 | 0.001 | −0.111 | 0.068 | 0.013 |

Each column of the stiffness is the difference between two such stresses over 0.012. So C₁₁ = (0.312 − (−0.328))/0.012 = 53.4 GPa. Making the matrix symmetric and giving it the relaxed structure's symmetry changes no entry by more than 0.1 GPa.

| C (GPa) | xx | yy | zz | yz | xz | xy |
| --- | --- | --- | --- | --- | --- | --- |
| xx | 53.4 | 19.3 | 7.3 | −0.4 | 0.0 | 1.1 |
| yy | 19.3 | 54.4 | 6.8 | 0.3 | −0.2 | −2.3 |
| zz | 7.3 | 6.8 | 12.6 | 0.0 | 0.1 | 0.4 |
| yz | −0.4 | 0.3 | 0.0 | 5.8 | −0.8 | 0.1 |
| xz | 0.0 | −0.2 | 0.1 | −0.8 | 4.9 | −0.2 |
| xy | 1.1 | −2.3 | 0.4 | 0.1 | −0.2 | 18.4 |

Its least eigenvalue is 4.4 GPa, so it resists every strain. Its inverse is the compliance S, and one over the sum of S's upper left nine entries is the static bulk modulus under even pressure, 11.7 GPa.

#### Grüneisen parameters

The force constants were calculated again in each of the twelve strained cells. A mode with eigenvector e and angular frequency ω then has γᵢ = −⟨e|∂D/∂εᵢ|e⟩/(2ω²) = −∂ln ω/∂εᵢ, where D is the dynamical matrix, and its volume parameter is the mean of γ along x, y and z. The optical modes at Γ are these. Modes within 0.005 THz share their mean. No separate long-range electric term is added to the phonons, so the splitting of longitudinal from transverse optical modes is missing at Γ and rough near it.

| Mode | THz | Mostly | γ xx | γ yy | γ zz | γ volume |
| --- | --- | --- | --- | --- | --- | --- |
| 4 | 0.34 | I 79% | 0.61 | 2.15 | 5.94 | 2.90 |
| 5 | 0.43 | I 81% | 1.50 | 2.10 | 4.49 | 2.70 |
| 6 | 0.44 | I 81% | 3.10 | 1.78 | 5.94 | 3.61 |
| 7 | 0.46 | I 81% | 2.10 | 1.21 | 4.81 | 2.70 |
| 8 | 0.74 | I 79% | 3.03 | 2.70 | 6.02 | 3.92 |
| 9 | 0.76 | I 82% | 2.28 | 2.29 | 4.10 | 2.89 |
| 10 | 0.91 | I 90% | −1.31 | −0.90 | 2.54 | 0.11 |
| 11 | 1.09 | I 72% | 0.66 | 0.27 | 1.65 | 0.86 |
| 12 | 1.25 | I 82% | 1.75 | 1.72 | 2.88 | 2.11 |
| 13 | 1.29 | I 91% | 1.02 | 0.79 | 0.69 | 0.83 |
| 14 | 1.32 | I 98% | 1.30 | 1.67 | 1.63 | 1.53 |
| 15 | 1.33 | I 98% | 1.31 | 1.59 | 1.60 | 1.50 |
| 16 | 1.34 | I 81% | 0.12 | 0.09 | 1.56 | 0.59 |
| 17 | 1.35 | I 67% | 0.53 | −0.33 | 0.38 | 0.19 |
| 18 | 1.36 | I 67% | 0.53 | −0.33 | 0.38 | 0.19 |
| 19 | 1.78 | I 70% | 0.66 | 0.53 | 0.17 | 0.45 |
| 20 | 1.78 | I 70% | 0.66 | 0.53 | 0.17 | 0.45 |
| 21 | 1.88 | I 83% | 0.26 | 0.83 | 0.05 | 0.38 |
| 22 | 1.91 | I 84% | 0.61 | 1.23 | 0.38 | 0.74 |
| 23 | 1.96 | I 80% | 0.08 | −0.19 | 0.09 | −0.01 |
| 24 | 1.98 | I 82% | 0.17 | 0.54 | 0.37 | 0.36 |
| 25 | 2.00 | I 74% | 0.85 | 0.78 | 0.08 | 0.57 |
| 26 | 2.02 | I 77% | 0.58 | 0.64 | 0.24 | 0.48 |
| 27 | 2.03 | I 84% | 0.63 | 1.08 | 0.26 | 0.66 |
| 28 | 2.05 | I 80% | 0.86 | 0.60 | 0.62 | 0.70 |
| 29 | 2.06 | I 82% | 0.67 | 0.77 | 0.27 | 0.57 |
| 30 | 2.06 | I 81% | 0.67 | 0.77 | 0.27 | 0.57 |
| 31 | 2.08 | I 87% | 0.86 | 0.69 | 0.27 | 0.61 |
| 32 | 2.08 | I 80% | 0.86 | 0.69 | 0.27 | 0.61 |
| 33 | 2.09 | I 80% | 0.17 | 0.62 | 0.24 | 0.34 |
| 34 | 2.11 | I 83% | 0.84 | 0.63 | 0.27 | 0.58 |
| 35 | 2.11 | I 85% | 0.83 | 0.80 | 0.40 | 0.68 |
| 36 | 2.12 | I 88% | 1.05 | 1.19 | 0.40 | 0.88 |
| 37 | 2.14 | I 93% | 1.19 | 1.50 | 0.42 | 1.03 |
| 38 | 2.16 | I 83% | 1.04 | 0.89 | 0.72 | 0.88 |
| 39 | 2.17 | I 94% | 1.57 | 1.64 | 0.82 | 1.34 |
| 40 | 2.18 | I 98% | 2.06 | 1.86 | 0.73 | 1.55 |
| 41 | 2.19 | I 96% | 1.06 | 1.15 | 0.63 | 0.95 |
| 42 | 2.20 | I 97% | 1.06 | 1.15 | 0.63 | 0.95 |
| 43 | 2.22 | I 98% | 1.35 | 1.72 | 0.63 | 1.23 |
| 44 | 2.24 | I 99% | 2.23 | 1.78 | 0.68 | 1.56 |
| 45 | 2.25 | I 98% | 1.41 | 1.16 | 0.65 | 1.08 |
| 46 | 2.28 | I 83% | 0.88 | 0.68 | 0.78 | 0.78 |
| 47 | 2.47 | I 99% | 1.08 | 1.55 | 0.54 | 1.06 |
| 48 | 2.47 | I 99% | 1.08 | 1.55 | 0.54 | 1.06 |
| 49 | 2.48 | I 99% | 1.69 | 1.02 | 0.63 | 1.11 |
| 50 | 2.49 | I 99% | 0.52 | 2.00 | 0.66 | 1.06 |
| 51 | 2.53 | I 99% | 1.62 | 0.73 | 0.67 | 1.00 |
| 52 | 2.55 | I 93% | 0.85 | 1.82 | 0.70 | 1.12 |
| 53 | 2.55 | I 92% | 0.85 | 1.82 | 0.70 | 1.12 |
| 54 | 2.58 | I 98% | 1.50 | 0.90 | 0.70 | 1.04 |
| 55 | 2.98 | I 79% | 0.15 | 0.08 | 0.18 | 0.14 |
| 56 | 2.99 | I 78% | 0.10 | 0.08 | 0.23 | 0.14 |
| 57 | 3.01 | I 76% | 0.15 | 0.07 | 0.26 | 0.16 |
| 58 | 3.02 | I 76% | 0.17 | 0.20 | 0.30 | 0.23 |
| 59 | 3.04 | I 77% | 0.04 | 0.07 | 0.32 | 0.14 |
| 60 | 3.09 | I 73% | 0.19 | 0.13 | 0.47 | 0.26 |
| 61 | 3.50 | I 100% | 1.66 | 0.98 | 0.20 | 0.95 |
| 62 | 3.51 | I 100% | 1.07 | 1.18 | 0.30 | 0.85 |
| 63 | 3.53 | I 100% | 0.87 | 0.75 | 0.33 | 0.65 |
| 64 | 3.54 | I 100% | 0.90 | 0.80 | 0.93 | 0.88 |
| 65 | 3.61 | I 100% | 0.82 | 1.23 | 0.36 | 0.80 |
| 66 | 3.64 | I 100% | 0.99 | 1.16 | 0.33 | 0.82 |
| 67 | 3.67 | I 100% | 1.26 | 1.11 | 0.31 | 0.89 |
| 68 | 3.68 | I 100% | 1.26 | 1.11 | 0.31 | 0.89 |
| 69 | 3.70 | I 100% | 1.48 | 0.99 | 0.21 | 0.89 |
| 70 | 3.99 | I 98% | 0.94 | 1.55 | 0.25 | 0.91 |
| 71 | 3.99 | Fe 66% | 0.94 | 1.55 | 0.25 | 0.91 |
| 72 | 4.01 | I 64% | 1.02 | 1.41 | 0.27 | 0.90 |
| 73 | 4.01 | I 62% | 1.02 | 1.41 | 0.27 | 0.90 |
| 74 | 4.02 | I 89% | 1.02 | 1.41 | 0.27 | 0.90 |
| 75 | 4.08 | I 48% | 1.69 | 2.92 | 0.20 | 1.61 |
| 76 | 4.11 | Fe 37% | 1.97 | 3.07 | 0.26 | 1.77 |
| 77 | 4.12 | Fe 42% | 0.95 | 2.40 | 0.22 | 1.19 |
| 78 | 4.17 | Ni 77% | 1.39 | 3.35 | 0.52 | 1.75 |
| 79 | 4.19 | Ni 45% | 1.04 | 3.11 | 0.38 | 1.51 |
| 80 | 4.23 | Ni 45% | 2.57 | 0.89 | 0.20 | 1.22 |
| 81 | 4.27 | Ni 67% | 3.36 | 0.69 | 0.07 | 1.37 |
| 82 | 4.29 | Ni 59% | 2.11 | 1.70 | 0.33 | 1.38 |
| 83 | 4.29 | Ni 65% | 1.76 | 2.42 | 0.46 | 1.55 |
| 84 | 4.32 | Ni 48% | 1.93 | 2.25 | 0.35 | 1.51 |
| 85 | 4.33 | Ni 43% | 1.93 | 2.25 | 0.35 | 1.51 |
| 86 | 4.38 | Fe 51% | 2.63 | 1.21 | 0.40 | 1.41 |
| 87 | 4.44 | Ni 62% | 2.82 | 1.34 | 0.45 | 1.54 |
| 88 | 4.47 | Ni 43% | 2.23 | 1.44 | 0.35 | 1.34 |
| 89 | 4.78 | Zn 60% | 0.73 | 0.79 | 0.59 | 0.70 |
| 90 | 4.79 | Zn 60% | 0.77 | 0.80 | 0.65 | 0.74 |
| 91 | 5.28 | Zn 58% | 1.07 | 1.31 | 0.27 | 0.89 |
| 92 | 5.29 | Zn 58% | 1.07 | 1.32 | 0.27 | 0.89 |
| 93 | 5.35 | Ni 50% | 1.09 | 1.07 | 0.10 | 0.75 |
| 94 | 5.36 | Zn 57% | 0.85 | 0.81 | 0.94 | 0.87 |
| 95 | 5.38 | Fe 51% | 0.85 | 0.80 | 0.10 | 0.58 |
| 96 | 5.39 | Fe 48% | 0.94 | 0.63 | 0.11 | 0.56 |
| 97 | 5.42 | Fe 46% | 1.25 | 0.81 | 0.15 | 0.74 |
| 98 | 5.44 | Fe 43% | 1.24 | 1.06 | 0.19 | 0.83 |
| 99 | 5.46 | Ni 45% | 1.13 | 0.97 | 0.21 | 0.77 |
| 100 | 5.48 | Zn 68% | 0.54 | 0.75 | 0.30 | 0.53 |
| 101 | 5.51 | Zn 62% | 0.62 | 0.77 | 0.33 | 0.57 |
| 102 | 5.54 | Fe 46% | 1.18 | 0.79 | 0.07 | 0.68 |
| 103 | 5.67 | Fe 48% | 1.26 | 0.81 | 0.07 | 0.71 |
| 104 | 5.75 | Zn 66% | 0.77 | 0.82 | 0.56 | 0.72 |
| 105 | 5.89 | Zn 73% | 0.90 | 0.95 | −0.51 | 0.45 |
| 106 | 5.96 | Zn 72% | 0.78 | 0.69 | 0.52 | 0.66 |
| 107 | 5.97 | Zn 72% | 0.78 | 0.68 | 0.53 | 0.67 |
| 108 | 6.41 | Zn 75% | 0.71 | 0.67 | 0.20 | 0.53 |

Over the whole mesh, with the branches numbered by frequency at each wave vector:

| Branch | Range (THz) | Mean γ | Its standard deviation | Heat capacity at 300 K (k) | Mostly |
| --- | --- | --- | --- | --- | --- |
| 1 | 0.10 to 0.91 | 1.20 | 0.41 | 0.992 | I 79% |
| 2 | 0.12 to 0.95 | 1.61 | 0.59 | 0.999 | I 80% |
| 3 | 0.21 to 1.02 | 1.58 | 0.51 | 0.999 | I 81% |
| 4 | 0.32 to 1.08 | 1.52 | 0.50 | 0.998 | I 81% |
| 5 | 0.34 to 1.12 | 1.54 | 0.53 | 0.998 | I 81% |
| 6 | 0.47 to 1.17 | 1.44 | 0.63 | 0.998 | I 81% |
| 7 | 0.50 to 1.23 | 1.52 | 0.60 | 0.998 | I 82% |
| 8 | 0.54 to 1.26 | 1.49 | 0.56 | 0.997 | I 83% |
| 9 | 0.81 to 1.32 | 1.41 | 0.63 | 0.997 | I 83% |
| 10 | 0.92 to 1.35 | 1.09 | 0.38 | 0.997 | I 83% |
| 11 | 1.08 to 1.37 | 1.18 | 0.37 | 0.997 | I 81% |
| 12 | 1.21 to 1.42 | 1.33 | 0.40 | 0.996 | I 82% |
| 13 | 1.23 to 1.48 | 1.26 | 0.33 | 0.996 | I 82% |
| 14 | 1.30 to 1.48 | 1.30 | 0.32 | 0.996 | I 85% |
| 15 | 1.32 to 1.52 | 1.21 | 0.34 | 0.996 | I 85% |
| 16 | 1.34 to 1.61 | 1.18 | 0.35 | 0.995 | I 86% |
| 17 | 1.34 to 1.65 | 1.02 | 0.44 | 0.995 | I 81% |
| 18 | 1.37 to 1.68 | 0.96 | 0.42 | 0.995 | I 80% |
| 19 | 1.52 to 1.77 | 0.93 | 0.33 | 0.994 | I 80% |
| 20 | 1.55 to 1.87 | 0.89 | 0.34 | 0.994 | I 79% |
| 21 | 1.60 to 1.89 | 0.86 | 0.29 | 0.994 | I 80% |
| 22 | 1.61 to 1.93 | 0.86 | 0.27 | 0.993 | I 81% |
| 23 | 1.70 to 1.96 | 0.80 | 0.25 | 0.993 | I 79% |
| 24 | 1.75 to 1.98 | 0.84 | 0.25 | 0.993 | I 81% |
| 25 | 1.77 to 2.00 | 0.86 | 0.25 | 0.992 | I 80% |
| 26 | 1.84 to 2.01 | 0.91 | 0.26 | 0.992 | I 82% |
| 27 | 1.85 to 2.03 | 0.96 | 0.24 | 0.992 | I 82% |
| 28 | 1.88 to 2.04 | 0.89 | 0.23 | 0.992 | I 81% |
| 29 | 1.94 to 2.09 | 0.84 | 0.20 | 0.992 | I 81% |
| 30 | 1.97 to 2.11 | 0.84 | 0.20 | 0.991 | I 81% |
| 31 | 2.01 to 2.14 | 0.83 | 0.19 | 0.991 | I 81% |
| 32 | 2.04 to 2.22 | 0.85 | 0.17 | 0.991 | I 83% |
| 33 | 2.07 to 2.23 | 0.89 | 0.19 | 0.990 | I 82% |
| 34 | 2.10 to 2.25 | 0.86 | 0.19 | 0.990 | I 85% |
| 35 | 2.11 to 2.29 | 0.86 | 0.15 | 0.989 | I 88% |
| 36 | 2.13 to 2.31 | 0.89 | 0.16 | 0.989 | I 89% |
| 37 | 2.14 to 2.33 | 0.90 | 0.14 | 0.989 | I 89% |
| 38 | 2.16 to 2.35 | 0.91 | 0.12 | 0.989 | I 89% |
| 39 | 2.17 to 2.38 | 0.94 | 0.13 | 0.989 | I 91% |
| 40 | 2.19 to 2.40 | 0.92 | 0.15 | 0.988 | I 92% |
| 41 | 2.20 to 2.42 | 0.91 | 0.12 | 0.988 | I 92% |
| 42 | 2.21 to 2.45 | 0.92 | 0.13 | 0.988 | I 92% |
| 43 | 2.23 to 2.47 | 0.99 | 0.17 | 0.988 | I 92% |
| 44 | 2.24 to 2.49 | 0.94 | 0.19 | 0.988 | I 92% |
| 45 | 2.26 to 2.51 | 0.95 | 0.15 | 0.987 | I 92% |
| 46 | 2.28 to 2.53 | 0.90 | 0.12 | 0.987 | I 93% |
| 47 | 2.44 to 2.56 | 0.92 | 0.11 | 0.987 | I 92% |
| 48 | 2.46 to 2.66 | 0.90 | 0.15 | 0.986 | I 92% |
| 49 | 2.49 to 2.71 | 0.90 | 0.13 | 0.986 | I 93% |
| 50 | 2.50 to 2.74 | 0.92 | 0.14 | 0.986 | I 93% |
| 51 | 2.52 to 2.85 | 0.81 | 0.16 | 0.985 | I 91% |
| 52 | 2.54 to 2.88 | 0.83 | 0.19 | 0.985 | I 91% |
| 53 | 2.55 to 2.89 | 0.82 | 0.19 | 0.984 | I 93% |
| 54 | 2.58 to 2.91 | 0.83 | 0.18 | 0.984 | I 93% |
| 55 | 2.84 to 2.98 | 0.47 | 0.19 | 0.982 | I 86% |
| 56 | 2.85 to 3.02 | 0.49 | 0.17 | 0.982 | I 86% |
| 57 | 2.91 to 3.04 | 0.52 | 0.19 | 0.981 | I 86% |
| 58 | 2.92 to 3.08 | 0.56 | 0.19 | 0.981 | I 87% |
| 59 | 2.98 to 3.10 | 0.57 | 0.19 | 0.980 | I 89% |
| 60 | 3.02 to 3.15 | 0.62 | 0.17 | 0.980 | I 88% |
| 61 | 3.35 to 3.50 | 0.72 | 0.13 | 0.976 | I 99% |
| 62 | 3.37 to 3.51 | 0.68 | 0.14 | 0.975 | I 99% |
| 63 | 3.40 to 3.52 | 0.59 | 0.09 | 0.975 | I 99% |
| 64 | 3.41 to 3.57 | 0.69 | 0.10 | 0.975 | I 99% |
| 65 | 3.42 to 3.60 | 0.72 | 0.08 | 0.974 | I 99% |
| 66 | 3.43 to 3.64 | 0.72 | 0.07 | 0.974 | I 99% |
| 67 | 3.46 to 3.67 | 0.71 | 0.11 | 0.974 | I 99% |
| 68 | 3.47 to 3.67 | 0.74 | 0.11 | 0.974 | I 99% |
| 69 | 3.52 to 3.70 | 0.81 | 0.06 | 0.973 | I 98% |
| 70 | 3.65 to 3.99 | 0.71 | 0.04 | 0.970 | I 96% |
| 71 | 3.75 to 4.00 | 0.59 | 0.03 | 0.969 | I 98% |
| 72 | 3.91 to 4.03 | 0.97 | 0.41 | 0.967 | I 64% |
| 73 | 3.97 to 4.09 | 1.35 | 0.19 | 0.966 | Fe 45% |
| 74 | 4.00 to 4.11 | 1.23 | 0.37 | 0.966 | I 47% |
| 75 | 4.05 to 4.15 | 1.23 | 0.42 | 0.965 | I 44% |
| 76 | 4.08 to 4.18 | 1.48 | 0.20 | 0.964 | Fe 44% |
| 77 | 4.12 to 4.24 | 1.45 | 0.16 | 0.964 | Ni 50% |
| 78 | 4.16 to 4.26 | 1.54 | 0.17 | 0.963 | Ni 62% |
| 79 | 4.19 to 4.30 | 1.45 | 0.17 | 0.962 | Ni 50% |
| 80 | 4.22 to 4.32 | 1.46 | 0.17 | 0.962 | Ni 54% |
| 81 | 4.25 to 4.55 | 1.26 | 0.17 | 0.961 | Ni 56% |
| 82 | 4.27 to 4.59 | 1.22 | 0.16 | 0.960 | Ni 48% |
| 83 | 4.29 to 4.61 | 1.24 | 0.23 | 0.959 | Ni 54% |
| 84 | 4.32 to 4.63 | 1.21 | 0.21 | 0.959 | Ni 53% |
| 85 | 4.33 to 4.71 | 1.34 | 0.16 | 0.958 | Ni 53% |
| 86 | 4.38 to 4.72 | 1.30 | 0.16 | 0.957 | Fe 39% |
| 87 | 4.44 to 4.84 | 1.04 | 0.18 | 0.955 | Ni 51% |
| 88 | 4.47 to 4.89 | 0.96 | 0.17 | 0.954 | Ni 43% |
| 89 | 4.78 to 5.02 | 0.80 | 0.11 | 0.951 | Zn 31% |
| 90 | 4.79 to 5.12 | 0.78 | 0.10 | 0.950 | Ni 26% |
| 91 | 4.82 to 5.28 | 0.78 | 0.08 | 0.947 | Ni 33% |
| 92 | 4.85 to 5.30 | 0.78 | 0.10 | 0.947 | Fe 35% |
| 93 | 4.90 to 5.34 | 0.77 | 0.06 | 0.946 | Ni 30% |
| 94 | 4.92 to 5.37 | 0.75 | 0.08 | 0.945 | Fe 31% |
| 95 | 5.01 to 5.38 | 0.77 | 0.07 | 0.945 | Fe 32% |
| 96 | 5.12 to 5.39 | 0.77 | 0.06 | 0.944 | Fe 35% |
| 97 | 5.19 to 5.41 | 0.81 | 0.05 | 0.943 | Fe 30% |
| 98 | 5.24 to 5.44 | 0.84 | 0.04 | 0.942 | Zn 32% |
| 99 | 5.27 to 5.46 | 0.85 | 0.08 | 0.941 | Zn 31% |
| 100 | 5.31 to 5.48 | 0.70 | 0.10 | 0.940 | Fe 37% |
| 101 | 5.42 to 5.55 | 0.55 | 0.06 | 0.938 | Zn 63% |
| 102 | 5.45 to 5.57 | 0.57 | 0.05 | 0.938 | Zn 58% |
| 103 | 5.50 to 5.73 | 0.60 | 0.08 | 0.935 | Zn 56% |
| 104 | 5.57 to 5.76 | 0.60 | 0.07 | 0.934 | Zn 66% |
| 105 | 5.74 to 5.92 | 0.60 | 0.08 | 0.930 | Zn 68% |
| 106 | 5.91 to 6.03 | 0.64 | 0.04 | 0.928 | Zn 73% |
| 107 | 5.95 to 6.24 | 0.60 | 0.05 | 0.926 | Zn 75% |
| 108 | 6.06 to 6.41 | 0.57 | 0.03 | 0.921 | Zn 76% |

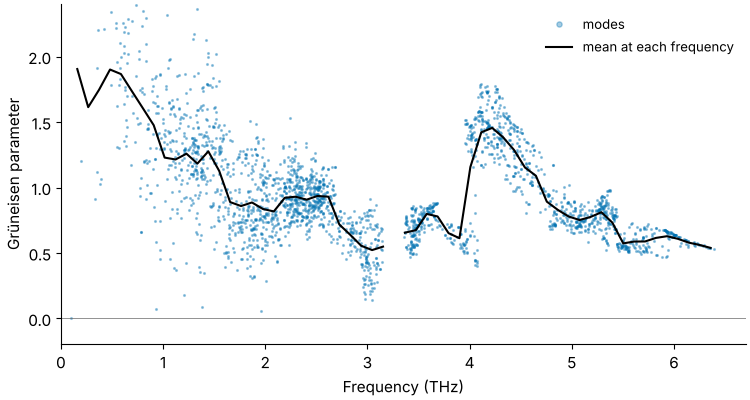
The volume Grüneisen parameters of 2,500 modes of F1 picked at random from the mesh, of which 13 lie outside the plot. A positive one softens as the crystal swells. Modes with a negative one hold 0.1% of the heat capacity at 300 K.

#### Expansion to first order

Warming at a fixed cell builds up a thermal pressure, positive in compression, whose slope with temperature is Σ c·γᵢ/V over the modes, where c is a mode's heat capacity. Letting the cell yield turns that into α = S·Σ c·γ/V. At 300 K, Cv = 2.9245 k per atom and V = 32.613 Å³ per atom, so Cv/V = 1.2381 MPa/K.

| Direction | γ, weighted by heat capacity | Thermal pressure's slope (MPa/K) | α (10⁻⁶/K) |
| --- | --- | --- | --- |
| xx | 1.122 | 1.389 | 14.88 |
| yy | 1.150 | 1.424 | 15.80 |
| zz | 0.581 | 0.720 | 39.88 |
| yz | 0.002 | 0.002 | 0.36 |
| xz | 0.001 | 0.001 | 0.33 |
| xy | −0.031 | −0.039 | −1.89 |

The first three add up to a volume coefficient of 70.6×10⁻⁶/K, and the shears are engineering strains. The tensor's principal values are 14.3, 16.4, 39.9×10⁻⁶/K. Zero-point motion alone swells the static cell by 0.42% in volume. The heat capacity at constant pressure adds T·V·α·C·α, which is 0.0510 k per atom at 300 K.

| T (K) | γ = αBV/Cv | α along a (10⁻⁶/K) | along b | along c | α volume | Volume over the static one (%) | Cp (J/(K mol of atoms)) |
| --- | --- | --- | --- | --- | --- | --- | --- |
| 30 | 1.009 | 3.01 | 3.09 | 24.62 | 31.48 | 0.466 | 7.200 |
| 40 | 0.888 | 4.97 | 5.02 | 29.03 | 40.05 | 0.502 | 10.416 |
| 50 | 0.820 | 6.76 | 6.78 | 31.81 | 46.58 | 0.546 | 13.126 |
| 75 | 0.741 | 10.03 | 10.00 | 35.47 | 56.90 | 0.676 | 17.783 |
| 100 | 0.709 | 11.89 | 11.83 | 37.11 | 62.30 | 0.826 | 20.375 |
| 125 | 0.693 | 12.96 | 12.89 | 37.98 | 65.32 | 0.986 | 21.875 |
| 150 | 0.685 | 13.62 | 13.54 | 38.48 | 67.13 | 1.152 | 22.804 |
| 200 | 0.676 | 14.33 | 14.23 | 39.01 | 69.07 | 1.493 | 23.845 |
| 250 | 0.672 | 14.68 | 14.58 | 39.27 | 70.03 | 1.841 | 24.397 |
| 300 | 0.669 | 14.88 | 14.77 | 39.41 | 70.56 | 2.192 | 24.739 |
| 350 | 0.668 | 15.00 | 14.89 | 39.50 | 70.88 | 2.546 | 24.979 |
| 400 | 0.667 | 15.08 | 14.97 | 39.56 | 71.10 | 2.901 | 25.161 |
| 450 | 0.666 | 15.13 | 15.02 | 39.60 | 71.25 | 3.257 | 25.310 |
| 500 | 0.666 | 15.17 | 15.06 | 39.62 | 71.35 | 3.614 | 25.438 |
| 600 | 0.665 | 15.22 | 15.11 | 39.66 | 71.49 | 4.328 | 25.657 |
| 700 | 0.665 | 15.26 | 15.14 | 39.68 | 71.58 | 5.043 | 25.848 |

Under 30 K the mesh is too coarse for the few modes that count. By 800 K the strain from warming has passed 1.7% in the mean or 3% in one direction, and a theory of first order gives no value.

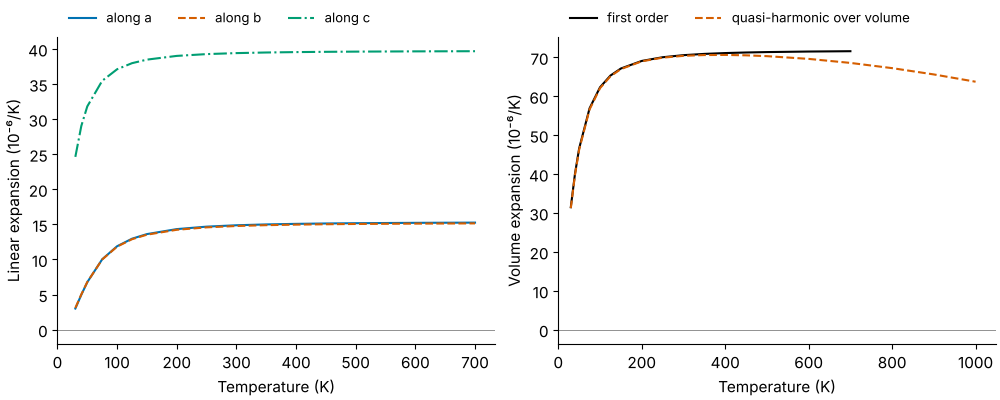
The coefficients of thermal expansion of F1, along the conventional cell's axes to first order (left) and of its volume (right). The first-order curves end before the strain from warming passes 1.7% in the mean or 3% in one direction. The quasi-harmonic curve ends where its least free energy leaves the volumes in the fit, or at 1,000 K.

#### The quasi-harmonic approximation over volume

At each of these volumes the cell's shape and the atoms were relaxed in the static potential, and the phonons were calculated again. Energies are in meV per atom, the static one being measured from the static minimum.

| Change (%) | Volume (Å³/atom) | Static energy | Static pressure (GPa) | Lowest mode (THz) | Mean (THz) | Phonons' free energy at 0 K | 300 K | 600 K | 900 K | In the fit |
| --- | --- | --- | --- | --- | --- | --- | --- | --- | --- | --- |
| −3.5 | 31.472 | 1.64 | 0.492 | 0.11 | 3.205 | 19.88 | −60.90 | −230.87 | −441.07 | yes |
| −2.0 | 31.961 | 0.51 | 0.258 | 0.10 | 3.175 | 19.70 | −61.80 | −232.64 | −443.72 | yes |
| −1.0 | 32.287 | 0.12 | 0.123 | 0.10 | 3.157 | 19.59 | −62.35 | −233.73 | −445.35 | yes |
| 0.0 | 32.613 | 0.00 | 0.000 | 0.10 | 3.141 | 19.48 | −62.87 | −234.74 | −446.85 | yes |
| 1.0 | 32.939 | 0.12 | −0.112 | 0.09 | 3.125 | 19.38 | −63.38 | −235.74 | −448.36 | yes |
| 2.0 | 33.265 | 0.45 | −0.213 | 0.09 | 3.110 | 19.29 | −63.86 | −236.69 | −449.78 | yes |
| 3.5 | 33.755 | 1.31 | −0.351 | 0.09 | 3.089 | 19.16 | −64.57 | −238.10 | −451.89 | yes |
| 5.0 | 34.244 | 2.57 | −0.468 | 0.08 | 3.070 | 19.04 | −65.25 | −239.45 | −453.90 | yes |
| 7.0 | 34.896 | 4.74 | −0.593 | 0.07 | 3.047 | 18.90 | −66.07 | −241.07 | −456.34 | yes |
| 9.5 | 35.711 | 8.03 | −0.685 | 0.05 | 3.028 | 18.78 | −66.89 | −242.67 | −458.72 | yes |

The static energy is fitted by a third-order Birch–Murnaghan curve, which gives the calculated pressures within 0.03 GPa, and the phonons' free energy by a parabola, which misses it at 300 K by at most 0.040 meV per atom. Their sum F is least at the equilibrium volume. There B = V·∂²F/∂V², α = (∂s/∂V)/B with s the entropy, and Cp = Cv + T·V·B·α².

| T (K) | Volume (Å³/atom) | B (GPa) | α volume (10⁻⁶/K) | The same to first order | Cp (J/(K mol of atoms)) |
| --- | --- | --- | --- | --- | --- |
| 0 | 32.7478 | 11.7 | 0.0 | 0.0 | 0.000 |
| 50 | 32.7870 | 11.6 | 46.3 | 46.6 | 13.160 |
| 75 | 32.8294 | 11.5 | 56.6 | 56.9 | 17.809 |
| 100 | 32.8792 | 11.4 | 62.1 | 62.3 | 20.387 |
| 125 | 32.9312 | 11.4 | 65.1 | 65.3 | 21.874 |
| 150 | 32.9852 | 11.3 | 67.0 | 67.1 | 22.790 |
| 200 | 33.0986 | 11.1 | 69.0 | 69.1 | 23.805 |
| 250 | 33.2131 | 10.9 | 69.9 | 70.0 | 24.331 |
| 300 | 33.3297 | 10.8 | 70.4 | 70.6 | 24.648 |
| 350 | 33.4474 | 10.6 | 70.6 | 70.9 | 24.861 |
| 400 | 33.5661 | 10.4 | 70.6 | 71.1 | 25.016 |
| 450 | 33.6848 | 10.3 | 70.5 | 71.2 | 25.135 |
| 500 | 33.8035 | 10.2 | 70.3 | 71.4 | 25.231 |
| 600 | 34.0409 | 9.9 | 69.6 | 71.5 | 25.380 |
| 700 | 34.2773 | 9.7 | 68.6 | 71.6 | 25.490 |
| 800 | 34.5105 | 9.6 | 67.2 | none | 25.574 |
| 900 | 34.7405 | 9.4 | 65.6 | none | 25.638 |
| 1000 | 34.9662 | 9.4 | 63.7 | none | 25.685 |

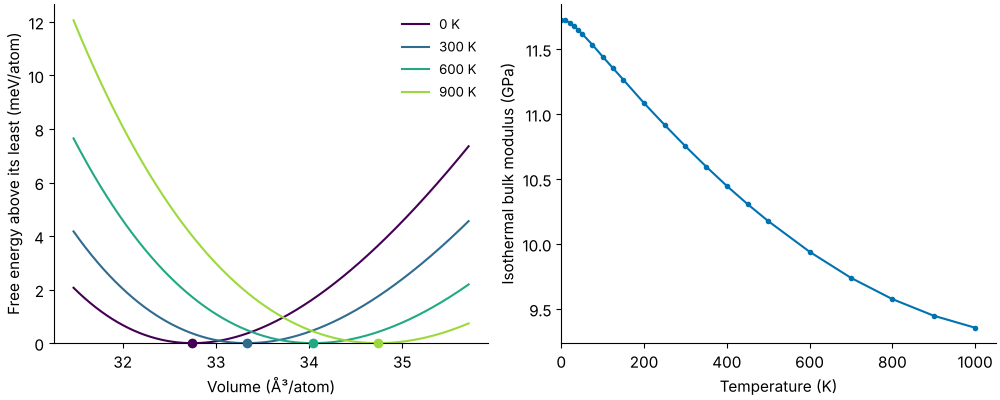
The fitted quasi-harmonic free energy of F1 against volume, each curve measured from its own lowest value, with a dot on each minimum that lies inside the range (left). The bulk modulus is the curvature at the minimum (right).

#### Error bars

The first-order calculation was repeated with a supercell of 108 atoms, a mesh of 8×8×2 and strains of ±1.0%. Its lowest mode is 0.14i THz. At 300 K the two runs give the following.

| Run | α along a (10⁻⁶/K) | along b | along c | α volume | γ = αBV/Cv | Static B (GPa) | Cp (J/(K mol of atoms)) | Entropy (J/(K mol of atoms)) |
| --- | --- | --- | --- | --- | --- | --- | --- | --- |
| Main | 14.88 | 14.77 | 39.41 | 70.56 | 0.67 | 11.74 | 24.74 | 45.80 |
| Repeated | 14.42 | 14.80 | 40.44 | 71.58 | 0.68 | 11.72 | 24.74 | 45.77 |

The fit over volume was repeated without an outer volume.

| Fit | B (GPa) | α volume (10⁻⁶/K) |
| --- | --- | --- |
| All volumes | 10.75 | 70.38 |
| Without the smallest | 10.78 | 70.11 |
| Without the largest | 10.68 | 71.30 |

The potential was tested against r²SCAN+rVV10 (with parallel spins, and U = 2.20 eV on Fe and 2.30 eV on Ni, from the calculation of U) in a cell of 36 atoms of F1, at rest and with every atom moved at random by about 0.06 Å along each axis, one way and then the opposite way. The part of the forces that changes sign is harmonic, and the part that keeps its sign is anharmonic.

| Part | DFT's rms force (eV/Å) | The potential's over DFT's, by least squares | Rms miss |
| --- | --- | --- | --- |
| Harmonic | 0.3379 | 0.96 | 7% |
| Anharmonic | 0.0703 | 1.03 | 7% |

Scaling each set of constants to match DFT gives a further row. The expansion goes as the cubic constants over the square of the harmonic ones, γ as their plain ratio, B as the harmonic ones, and the entropy as −1.5R times their logarithm.

| Value | Source | Arithmetic | Change |
| --- | --- | --- | --- |
| Volume expansion, first order (10⁻⁶/K) | supercell, mesh and strain | 71.58 − 70.56 | 1.02 |
| Volume expansion, first order (10⁻⁶/K) | the two theories | 70.38 − 70.56 | −0.18 |
| Volume expansion, first order (10⁻⁶/K) | the overall force ratio to DFT | 70.56 × (0.96²/1.03 − 1) | −7.43 |
| Volume expansion, quasi-harmonic over volume (10⁻⁶/K) | the two theories | 70.56 − 70.38 | 0.18 |
| Volume expansion, quasi-harmonic over volume (10⁻⁶/K) | the fit's range | 71.30 − 70.38 | 0.92 |
| Volume expansion, quasi-harmonic over volume (10⁻⁶/K) | the overall force ratio to DFT | 70.38 × (0.96²/1.03 − 1) | −7.41 |
| Grüneisen parameter, αBV/Cv | supercell, mesh and strain | 0.68 − 0.67 | 0.01 |
| Grüneisen parameter, αBV/Cv | the two theories | −0.18 × 0.0095, which is BV/Cv in 10⁶ K | 0.00 |
| Grüneisen parameter, αBV/Cv | the overall force ratio to DFT | 0.67 × (0.96/1.03 − 1) | −0.05 |
| Cp (J/(K mol of atoms)) | supercell, mesh and strain | 24.74 − 24.74 | 0.00 |
| Cp (J/(K mol of atoms)) | the expansion's bar | 2 × 7.50/70.56 × 0.42, which is Cp − Cv | 0.09 |
| Vibrational entropy (J/(K mol of atoms)) | supercell, mesh and strain | 45.77 − 45.80 | −0.03 |
| Vibrational entropy (J/(K mol of atoms)) | the overall force ratio to DFT | 1.5R × ln 0.96 | −0.51 |
| Static bulk modulus (GPa) | supercell, mesh and strain | 11.72 − 11.74 | −0.02 |
| Static bulk modulus (GPa) | the overall force ratio to DFT | 11.74 × (1/0.96 − 1) | 0.49 |
| Bulk modulus, quasi-harmonic over volume (GPa) | the fit's range | 10.68 − 10.75 | −0.07 |
| Bulk modulus, quasi-harmonic over volume (GPa) | the overall force ratio to DFT | 10.75 × (1/0.96 − 1) | 0.45 |

A value's bar is the root of the sum of the squares of its changes, and at least one in the last place that is printed.

### The polymorph's values

| At 300 K | Value | Error bar | The bar covers |
| --- | --- | --- | --- |
| Volume expansion, first order (10⁻⁶/K) | 70.6 | ±7.5 | supercell, mesh and strain; the two theories; the overall force ratio to DFT |
| Volume expansion, quasi-harmonic over volume (10⁻⁶/K) | 70.4 | ±7.5 | the two theories; the fit's range; the overall force ratio to DFT |
| Grüneisen parameter, αBV/Cv | 0.67 | ±0.05 | supercell, mesh and strain; the two theories; the overall force ratio to DFT |
| Cp (J/(K mol of atoms)) | 24.74 | ±0.09 | supercell, mesh and strain; the expansion's bar |
| Vibrational entropy (J/(K mol of atoms)) | 45.80 | ±0.51 | supercell, mesh and strain; the overall force ratio to DFT |
| Static bulk modulus (GPa) | 11.7 | ±0.5 | supercell, mesh and strain; the overall force ratio to DFT |
| Bulk modulus, quasi-harmonic over volume (GPa) | 10.8 | ±0.5 | the fit's range; the overall force ratio to DFT |
| Cp (J/(g K)) | 0.237 | ±0.001 | supercell, mesh and strain; the expansion's bar |
| Debye temperature of the hot limit, from the mean square frequency (K) | 215 | not calculated | nothing |

The linear expansion of F1 at 300 K, to first order and in 10⁻⁶/K, is:

| Run | Along a | Along b | Along c | Least principal value | Middle | Greatest |
| --- | --- | --- | --- | --- | --- | --- |
| Main | 14.9 | 14.8 | 39.4 | 14.3 | 16.4 | 39.9 |
| Repeated with other settings | 14.4 | 14.8 | 40.4 | 13.9 | 16.7 | 41.0 |

As a test, six supercells were drawn from the harmonic phonons' own distribution of displacements, with zero-point motion. This is the rms force that the harmonic constants miss in them, as a share of the whole, at the first of 100, 300 and 600 K where it passes 40%. A large share need not shift an element's mean frequency much.

| T (K) | All atoms of F1 | Fe | Ni | Zn | I |
| --- | --- | --- | --- | --- | --- |
| 300 | 32% | 40% | 34% | 29% | 30% |
| 600 | 42% | 40% | 51% | 38% | 40% |

No bar covers anharmonicity beyond the quasi-harmonic level or the functional's error. The test against DFT enters only as overall ratios of the forces in a fixed cell, and strains nothing, so the potential's error can be far over these bars, most of all in the bulk modulus. The potential has no spins, so magnetic order, its heat capacity and its coupling to the lattice are left out. In F1 42% of the rms force at 600 K isn't harmonic, so its values at that temperature and above are rough. For Fe in F1 40% of the rms force isn't harmonic at 300 K, so that element's motion is rough from there. No separate long-range electric term is added to the phonons, so the splitting of longitudinal from transverse optical modes is missing at Γ and rough near it. Values above room temperature assume that the phase survives.

## Thermal conductivity of the lattice of polymorph F1

The phonons here are calculated in the learned interatomic potential that was used for the structure search.

Phonons carry heat in two ways. Each mode travels as a particle until it is scattered, which gives κ = Σ c·v·v·τ/V from its heat capacity c, group velocity v and lifetime τ. Where branches lie closer together than their widths, heat also passes between them like a wave. That second part, the coherence, comes from the terms of the Green–Kubo formula that join two different branches at one wave vector, each weighted by a Lorentzian of their difference in frequency with the sum of their widths. It is negligible in simple crystals, but its share grows with temperature, and it can dominate in large or soft cells. Both need the modes' widths, and so the cubic part of the energy.

Polymorph F1 is an ensemble of orderings, and the values are those of ordering F1-11 (P1, 36 atoms) alone. It stands for 96% of the weight at 300 K, which is its own and that of any other orderings that weren't calculated and are assigned to it. It is periodic, so disorder among the sites isn't included.

### Polymorph F1

The structure (36 atoms in the primitive cell) is at rest in the potential, and its harmonic constants come from a supercell of 252 atoms.

#### How anharmonic it is

Six supercells were drawn at each temperature from the harmonic phonons' own distribution of displacements, with zero-point motion and without modes under 0.3 THz. The measure is the rms of the force that the harmonic constants miss, over the rms of the whole force. Perturbation theory is taken here to be rough where that passes 0.4.

| T (K) | All atoms | Fe | Ni | Zn | I |
| --- | --- | --- | --- | --- | --- |
| 100 | 0.205 | 0.224 | 0.218 | 0.204 | 0.200 |
| 300 | 0.321 | 0.400 | 0.341 | 0.294 | 0.305 |
| 600 | 0.416 | 0.399 | 0.507 | 0.377 | 0.402 |

#### Third-order force constants

Each atom of the primitive cell was moved by ±0.03 Å along each axis, together with each atom within 6.68 Å of it, in a supercell of 144 atoms. That took 46,224 supercells. From the force F on a third atom, Φ = −[F(+,+) − F(+,−) − F(−,+) + F(−,−)]/(4h²), where h is the step. The constants were kept for the 22,560 ordered sets of three atoms, the first in the primitive cell, that all lie within that range of one another. They should not depend on the order of the three, and averaging over the orders changed them by 0.66%. They should also sum to zero over any one atom, since moving the whole crystal costs nothing. The cut-off breaks that rule slightly, and restoring it changed them by 0.83%.

#### Widths

A mode decays into two others, or merges with one, at a rate given by the golden rule, and its width is that rate over 2π. The sum runs over a mesh of 128 wave vectors, of which 68 are distinct, with tetrahedra for the conservation of energy. Natural isotopes add a width that doesn't depend on temperature. Widths here are full widths in THz, and a lifetime is τ = 1/(2π × width). These are the optical modes at Γ. The rule fails for a mode that is wider than its frequency, and overstates the isotopes' width in a flat branch. No separate long-range electric term is added to the phonons, so the splitting of longitudinal from transverse optical modes is missing at Γ and rough near it.

| Mode | THz | Width at 100 K | 300 K | 600 K | From isotopes | Lifetime at 300 K (ps) |
| --- | --- | --- | --- | --- | --- | --- |
| 4 | 0.34 | 0.0023 | 0.0073 | 0.0147 | 0.0000 | 21.7 |
| 5 | 0.43 | 0.0032 | 0.0100 | 0.0202 | 0.0000 | 15.8 |
| 6 | 0.44 | 0.0019 | 0.0060 | 0.0122 | 0.0000 | 26.4 |
| 7 | 0.46 | 0.0020 | 0.0065 | 0.0130 | 0.0000 | 24.7 |
| 8 | 0.74 | 0.0047 | 0.0146 | 0.0293 | 0.0000 | 10.9 |
| 9 | 0.76 | 0.0029 | 0.0091 | 0.0183 | 0.0000 | 17.4 |
| 10 | 0.91 | 0.0034 | 0.0123 | 0.0250 | 0.0000 | 13.0 |
| 11 | 1.09 | 0.0041 | 0.0137 | 0.0277 | 0.0000 | 11.6 |
| 12 | 1.25 | 0.0075 | 0.0234 | 0.0470 | 0.0001 | 6.79 |
| 13 | 1.29 | 0.0035 | 0.0116 | 0.0233 | 0.0000 | 13.7 |
| 14 | 1.32 | 0.0079 | 0.0250 | 0.0502 | 0.0000 | 6.37 |
| 15 | 1.33 | 0.0079 | 0.0248 | 0.0499 | 0.0000 | 6.40 |
| 16 | 1.34 | 0.0093 | 0.0322 | 0.0653 | 0.0001 | 4.94 |
| 17 | 1.35 | 0.0017 | 0.0055 | 0.0111 | 0.0001 | 28.1 |
| 18 | 1.36 | 0.0017 | 0.0055 | 0.0110 | 0.0001 | 28.4 |
| 19 | 1.78 | 0.0043 | 0.0139 | 0.0281 | 0.0001 | 11.3 |
| 20 | 1.78 | 0.0044 | 0.0143 | 0.0289 | 0.0001 | 11.0 |
| 21 | 1.88 | 0.0054 | 0.0172 | 0.0346 | 0.0001 | 9.20 |
| 22 | 1.91 | 0.0078 | 0.0244 | 0.0489 | 0.0002 | 6.48 |
| 23 | 1.96 | 0.0050 | 0.0169 | 0.0342 | 0.0000 | 9.39 |
| 24 | 1.98 | 0.0066 | 0.0218 | 0.0441 | 0.0001 | 7.26 |
| 25 | 2.00 | 0.0141 | 0.0494 | 0.1004 | 0.0001 | 3.22 |
| 26 | 2.02 | 0.0094 | 0.0321 | 0.0650 | 0.0001 | 4.94 |
| 27 | 2.03 | 0.0103 | 0.0351 | 0.0711 | 0.0000 | 4.53 |
| 28 | 2.05 | 0.0103 | 0.0340 | 0.0686 | 0.0001 | 4.68 |
| 29 | 2.06 | 0.0087 | 0.0296 | 0.0599 | 0.0000 | 5.37 |
| 30 | 2.06 | 0.0102 | 0.0348 | 0.0705 | 0.0000 | 4.57 |
| 31 | 2.08 | 0.0102 | 0.0348 | 0.0704 | 0.0000 | 4.58 |
| 32 | 2.08 | 0.0100 | 0.0344 | 0.0697 | 0.0001 | 4.63 |
| 33 | 2.09 | 0.0088 | 0.0302 | 0.0611 | 0.0000 | 5.27 |
| 34 | 2.11 | 0.0095 | 0.0326 | 0.0660 | 0.0000 | 4.88 |
| 35 | 2.11 | 0.0101 | 0.0348 | 0.0706 | 0.0001 | 4.56 |
| 36 | 2.12 | 0.0115 | 0.0394 | 0.0799 | 0.0000 | 4.03 |
| 37 | 2.14 | 0.0149 | 0.0515 | 0.1045 | 0.0000 | 3.09 |
| 38 | 2.16 | 0.0090 | 0.0299 | 0.0605 | 0.0000 | 5.31 |
| 39 | 2.17 | 0.0132 | 0.0441 | 0.0891 | 0.0000 | 3.61 |
| 40 | 2.18 | 0.0156 | 0.0529 | 0.1070 | 0.0000 | 3.01 |
| 41 | 2.19 | 0.0151 | 0.0520 | 0.1054 | 0.0000 | 3.06 |
| 42 | 2.20 | 0.0158 | 0.0548 | 0.1112 | 0.0000 | 2.90 |
| 43 | 2.22 | 0.0155 | 0.0539 | 0.1093 | 0.0000 | 2.95 |
| 44 | 2.24 | 0.0143 | 0.0497 | 0.1008 | 0.0000 | 3.20 |
| 45 | 2.25 | 0.0161 | 0.0561 | 0.1140 | 0.0000 | 2.83 |
| 46 | 2.28 | 0.0126 | 0.0394 | 0.0792 | 0.0002 | 4.02 |
| 47 | 2.47 | 0.0125 | 0.0409 | 0.0825 | 0.0000 | 3.89 |
| 48 | 2.47 | 0.0122 | 0.0407 | 0.0824 | 0.0000 | 3.91 |
| 49 | 2.48 | 0.0118 | 0.0391 | 0.0789 | 0.0000 | 4.07 |
| 50 | 2.49 | 0.0120 | 0.0394 | 0.0796 | 0.0000 | 4.04 |
| 51 | 2.53 | 0.0114 | 0.0371 | 0.0748 | 0.0000 | 4.29 |
| 52 | 2.55 | 0.0312 | 0.0936 | 0.1872 | 0.0001 | 1.70 |
| 53 | 2.55 | 0.0317 | 0.0946 | 0.1892 | 0.0001 | 1.68 |
| 54 | 2.58 | 0.0177 | 0.0580 | 0.1170 | 0.0000 | 2.75 |
| 55 | 2.98 | 0.0139 | 0.0466 | 0.0942 | 0.0004 | 3.39 |
| 56 | 2.99 | 0.0151 | 0.0505 | 0.1021 | 0.0003 | 3.13 |
| 57 | 3.01 | 0.0162 | 0.0545 | 0.1103 | 0.0001 | 2.91 |
| 58 | 3.02 | 0.0153 | 0.0522 | 0.1057 | 0.0001 | 3.04 |
| 59 | 3.04 | 0.0154 | 0.0524 | 0.1062 | 0.0001 | 3.03 |
| 60 | 3.09 | 0.0183 | 0.0622 | 0.1260 | 0.0003 | 2.55 |
| 61 | 3.50 | 0.0258 | 0.0749 | 0.1493 | 0.0000 | 2.13 |
| 62 | 3.51 | 0.0209 | 0.0607 | 0.1210 | 0.0000 | 2.62 |
| 63 | 3.53 | 0.0167 | 0.0484 | 0.0966 | 0.0000 | 3.29 |
| 64 | 3.54 | 0.0215 | 0.0635 | 0.1269 | 0.0000 | 2.51 |
| 65 | 3.61 | 0.0215 | 0.0622 | 0.1240 | 0.0000 | 2.56 |
| 66 | 3.64 | 0.0219 | 0.0631 | 0.1258 | 0.0000 | 2.52 |
| 67 | 3.67 | 0.0259 | 0.0748 | 0.1490 | 0.0000 | 2.13 |
| 68 | 3.68 | 0.0236 | 0.0682 | 0.1360 | 0.0000 | 2.33 |
| 69 | 3.70 | 0.0232 | 0.0672 | 0.1340 | 0.0000 | 2.37 |
| 70 | 3.99 | 0.0222 | 0.0676 | 0.1356 | 0.0001 | 2.35 |
| 71 | 3.99 | 0.0367 | 0.1116 | 0.2235 | 0.0030 | 1.39 |
| 72 | 4.01 | 0.0385 | 0.1169 | 0.2342 | 0.0050 | 1.31 |
| 73 | 4.01 | 0.0372 | 0.1125 | 0.2252 | 0.0055 | 1.35 |
| 74 | 4.02 | 0.0323 | 0.0988 | 0.1980 | 0.0007 | 1.60 |
| 75 | 4.08 | 0.0448 | 0.1351 | 0.2703 | 0.0034 | 1.15 |
| 76 | 4.11 | 0.0396 | 0.1197 | 0.2397 | 0.0117 | 1.21 |
| 77 | 4.12 | 0.0408 | 0.1227 | 0.2456 | 0.0060 | 1.24 |
| 78 | 4.17 | 0.0382 | 0.1118 | 0.2231 | 0.0340 | 1.09 |
| 79 | 4.19 | 0.0391 | 0.1160 | 0.2319 | 0.0078 | 1.29 |
| 80 | 4.23 | 0.0470 | 0.1390 | 0.2777 | 0.0331 | 0.925 |
| 81 | 4.27 | 0.0363 | 0.1061 | 0.2118 | 0.0293 | 1.17 |
| 82 | 4.29 | 0.0384 | 0.1129 | 0.2253 | 0.0435 | 1.02 |
| 83 | 4.29 | 0.0316 | 0.0931 | 0.1860 | 0.0125 | 1.51 |
| 84 | 4.32 | 0.0271 | 0.0803 | 0.1605 | 0.0090 | 1.78 |
| 85 | 4.33 | 0.0294 | 0.0870 | 0.1739 | 0.0079 | 1.68 |
| 86 | 4.38 | 0.0385 | 0.1145 | 0.2289 | 0.0036 | 1.35 |
| 87 | 4.44 | 0.0245 | 0.0722 | 0.1443 | 0.0086 | 1.97 |
| 88 | 4.47 | 0.0264 | 0.0778 | 0.1554 | 0.0033 | 1.96 |
| 89 | 4.78 | 0.0435 | 0.1386 | 0.2789 | 0.0042 | 1.11 |
| 90 | 4.79 | 0.0372 | 0.1176 | 0.2365 | 0.0113 | 1.23 |
| 91 | 5.28 | 0.0202 | 0.0586 | 0.1168 | 0.0181 | 2.07 |
| 92 | 5.29 | 0.0174 | 0.0506 | 0.1009 | 0.0257 | 2.09 |
| 93 | 5.35 | 0.0713 | 0.1967 | 0.3900 | 0.0038 | 0.794 |
| 94 | 5.36 | 0.0216 | 0.0626 | 0.1248 | 0.0085 | 2.24 |
| 95 | 5.38 | 0.1299 | 0.3571 | 0.7078 | 0.0032 | 0.442 |
| 96 | 5.39 | 0.1243 | 0.3416 | 0.6770 | 0.0017 | 0.464 |
| 97 | 5.42 | 0.0845 | 0.2324 | 0.4607 | 0.0026 | 0.677 |
| 98 | 5.44 | 0.0731 | 0.2013 | 0.3990 | 0.0025 | 0.781 |
| 99 | 5.46 | 0.0822 | 0.2260 | 0.4481 | 0.0029 | 0.695 |
| 100 | 5.48 | 0.0203 | 0.0560 | 0.1110 | 0.0672 | 1.29 |
| 101 | 5.51 | 0.0246 | 0.0678 | 0.1344 | 0.0401 | 1.48 |
| 102 | 5.54 | 0.1080 | 0.2954 | 0.5852 | 0.0030 | 0.533 |
| 103 | 5.67 | 0.1068 | 0.2916 | 0.5775 | 0.0006 | 0.545 |
| 104 | 5.75 | 0.0324 | 0.0894 | 0.1772 | 0.0137 | 1.54 |
| 105 | 5.89 | 0.0212 | 0.0586 | 0.1163 | 0.0165 | 2.12 |
| 106 | 5.96 | 0.0156 | 0.0431 | 0.0855 | 0.0582 | 1.57 |
| 107 | 5.97 | 0.0151 | 0.0418 | 0.0829 | 0.0596 | 1.57 |
| 108 | 6.41 | 0.0498 | 0.1352 | 0.2676 | 0.0002 | 1.18 |

Over the whole mesh at 300 K, with the branches numbered by frequency and the means weighted by heat capacity:

| Branch | Mean THz | Heat capacity (kJ/(m³ K)) | Mean speed (km/s) | Mean width (THz) | Particle conductivity (mW/(m K)) |
| --- | --- | --- | --- | --- | --- |
| 1 | 0.61 | 11.7 | 0.983 | 0.0094 | 96.4 |
| 2 | 0.70 | 11.7 | 1.077 | 0.0115 | 96.3 |
| 3 | 0.79 | 11.7 | 1.057 | 0.0129 | 70.3 |
| 4 | 0.85 | 11.7 | 0.970 | 0.0147 | 58.2 |
| 5 | 0.92 | 11.7 | 1.133 | 0.0182 | 64.4 |
| 6 | 0.97 | 11.7 | 0.941 | 0.0186 | 52.9 |
| 7 | 1.04 | 11.7 | 0.998 | 0.0198 | 66.9 |
| 8 | 1.10 | 11.7 | 0.927 | 0.0213 | 46.0 |
| 9 | 1.15 | 11.7 | 0.937 | 0.0222 | 39.1 |
| 10 | 1.22 | 11.7 | 0.855 | 0.0184 | 37.9 |
| 11 | 1.27 | 11.7 | 0.858 | 0.0185 | 38.4 |
| 12 | 1.32 | 11.7 | 0.704 | 0.0190 | 26.4 |
| 13 | 1.35 | 11.7 | 0.680 | 0.0178 | 26.0 |
| 14 | 1.39 | 11.7 | 0.521 | 0.0189 | 15.2 |
| 15 | 1.43 | 11.7 | 0.676 | 0.0186 | 27.2 |
| 16 | 1.46 | 11.7 | 0.768 | 0.0201 | 29.7 |
| 17 | 1.51 | 11.7 | 0.888 | 0.0171 | 45.8 |
| 18 | 1.55 | 11.7 | 0.901 | 0.0196 | 33.9 |
| 19 | 1.64 | 11.7 | 0.680 | 0.0189 | 20.5 |
| 20 | 1.68 | 11.7 | 0.971 | 0.0211 | 35.7 |
| 21 | 1.74 | 11.7 | 0.953 | 0.0218 | 35.3 |
| 22 | 1.77 | 11.7 | 0.855 | 0.0216 | 27.6 |
| 23 | 1.82 | 11.7 | 0.746 | 0.0235 | 20.8 |
| 24 | 1.85 | 11.7 | 0.679 | 0.0234 | 17.1 |
| 25 | 1.88 | 11.7 | 0.735 | 0.0263 | 19.0 |
| 26 | 1.92 | 11.7 | 0.618 | 0.0250 | 15.1 |
| 27 | 1.94 | 11.7 | 0.571 | 0.0248 | 11.8 |
| 28 | 1.97 | 11.7 | 0.460 | 0.0242 | 8.1 |
| 29 | 2.00 | 11.7 | 0.578 | 0.0264 | 10.9 |
| 30 | 2.03 | 11.7 | 0.500 | 0.0255 | 8.4 |
| 31 | 2.07 | 11.7 | 0.541 | 0.0279 | 9.0 |
| 32 | 2.11 | 11.6 | 0.511 | 0.0306 | 7.8 |
| 33 | 2.14 | 11.6 | 0.544 | 0.0325 | 8.3 |
| 34 | 2.19 | 11.6 | 0.507 | 0.0364 | 6.7 |
| 35 | 2.23 | 11.6 | 0.488 | 0.0385 | 5.4 |
| 36 | 2.25 | 11.6 | 0.357 | 0.0391 | 3.3 |
| 37 | 2.27 | 11.6 | 0.301 | 0.0406 | 2.0 |
| 38 | 2.30 | 11.6 | 0.374 | 0.0420 | 2.8 |
| 39 | 2.32 | 11.6 | 0.359 | 0.0413 | 2.8 |
| 40 | 2.34 | 11.6 | 0.432 | 0.0433 | 4.3 |
| 41 | 2.36 | 11.6 | 0.369 | 0.0417 | 2.9 |
| 42 | 2.38 | 11.6 | 0.351 | 0.0441 | 2.4 |
| 43 | 2.41 | 11.6 | 0.379 | 0.0434 | 2.9 |
| 44 | 2.42 | 11.6 | 0.392 | 0.0450 | 3.0 |
| 45 | 2.45 | 11.6 | 0.363 | 0.0473 | 2.8 |
| 46 | 2.47 | 11.6 | 0.261 | 0.0509 | 1.5 |
| 47 | 2.51 | 11.6 | 0.275 | 0.0452 | 1.5 |
| 48 | 2.54 | 11.6 | 0.390 | 0.0454 | 3.4 |
| 49 | 2.56 | 11.6 | 0.465 | 0.0451 | 4.3 |
| 50 | 2.59 | 11.6 | 0.451 | 0.0477 | 4.3 |
| 51 | 2.66 | 11.6 | 0.471 | 0.0457 | 5.2 |
| 52 | 2.68 | 11.6 | 0.501 | 0.0445 | 7.3 |
| 53 | 2.72 | 11.6 | 0.577 | 0.0478 | 6.6 |
| 54 | 2.75 | 11.6 | 0.557 | 0.0481 | 6.5 |
| 55 | 2.93 | 11.5 | 0.264 | 0.0487 | 1.3 |
| 56 | 2.96 | 11.5 | 0.254 | 0.0478 | 1.2 |
| 57 | 2.99 | 11.5 | 0.269 | 0.0492 | 1.3 |
| 58 | 3.02 | 11.5 | 0.277 | 0.0515 | 1.2 |
| 59 | 3.06 | 11.5 | 0.281 | 0.0482 | 1.4 |
| 60 | 3.10 | 11.5 | 0.280 | 0.0494 | 1.4 |
| 61 | 3.40 | 11.5 | 0.167 | 0.0699 | 0.3 |
| 62 | 3.43 | 11.5 | 0.162 | 0.0616 | 0.3 |
| 63 | 3.45 | 11.5 | 0.145 | 0.0512 | 0.3 |
| 64 | 3.47 | 11.5 | 0.203 | 0.0591 | 0.6 |
| 65 | 3.49 | 11.5 | 0.225 | 0.0610 | 0.6 |
| 66 | 3.51 | 11.5 | 0.260 | 0.0622 | 0.8 |
| 67 | 3.53 | 11.5 | 0.267 | 0.0628 | 0.8 |
| 68 | 3.54 | 11.4 | 0.255 | 0.0654 | 0.7 |
| 69 | 3.62 | 11.4 | 0.320 | 0.0764 | 0.9 |
| 70 | 3.77 | 11.4 | 0.522 | 0.0926 | 2.0 |
| 71 | 3.87 | 11.4 | 0.338 | 0.0665 | 1.2 |
| 72 | 3.97 | 11.4 | 0.205 | 0.1143 | 0.4 |
| 73 | 4.02 | 11.4 | 0.178 | 0.1401 | 0.2 |
| 74 | 4.05 | 11.4 | 0.257 | 0.1335 | 0.4 |
| 75 | 4.10 | 11.3 | 0.205 | 0.1266 | 0.3 |
| 76 | 4.13 | 11.3 | 0.202 | 0.1398 | 0.3 |
| 77 | 4.18 | 11.3 | 0.175 | 0.1238 | 0.2 |
| 78 | 4.20 | 11.3 | 0.166 | 0.1215 | 0.2 |
| 79 | 4.25 | 11.3 | 0.174 | 0.1197 | 0.2 |
| 80 | 4.28 | 11.3 | 0.207 | 0.1218 | 0.3 |
| 81 | 4.35 | 11.3 | 0.471 | 0.1152 | 1.7 |
| 82 | 4.38 | 11.3 | 0.446 | 0.1190 | 1.5 |
| 83 | 4.42 | 11.3 | 0.454 | 0.1161 | 1.4 |
| 84 | 4.44 | 11.3 | 0.504 | 0.1145 | 1.7 |
| 85 | 4.50 | 11.3 | 0.552 | 0.1092 | 2.0 |
| 86 | 4.55 | 11.3 | 0.552 | 0.1231 | 1.7 |
| 87 | 4.67 | 11.2 | 0.716 | 0.1235 | 3.2 |
| 88 | 4.73 | 11.2 | 0.862 | 0.1342 | 4.5 |
| 89 | 4.88 | 11.2 | 0.513 | 0.1489 | 1.4 |
| 90 | 4.93 | 11.2 | 0.668 | 0.1536 | 3.0 |
| 91 | 5.05 | 11.1 | 0.590 | 0.1731 | 1.5 |
| 92 | 5.08 | 11.1 | 0.639 | 0.1836 | 1.5 |
| 93 | 5.12 | 11.1 | 0.617 | 0.2024 | 1.5 |
| 94 | 5.15 | 11.1 | 0.579 | 0.1823 | 1.6 |
| 95 | 5.18 | 11.1 | 0.493 | 0.1995 | 1.0 |
| 96 | 5.23 | 11.1 | 0.414 | 0.1968 | 0.7 |
| 97 | 5.28 | 11.1 | 0.303 | 0.1735 | 0.5 |
| 98 | 5.31 | 11.1 | 0.298 | 0.1458 | 0.5 |
| 99 | 5.34 | 11.1 | 0.279 | 0.1486 | 0.4 |
| 100 | 5.40 | 11.1 | 0.328 | 0.2007 | 0.4 |
| 101 | 5.48 | 11.0 | 0.289 | 0.1099 | 0.7 |
| 102 | 5.51 | 11.0 | 0.225 | 0.1153 | 0.4 |
| 103 | 5.62 | 11.0 | 0.387 | 0.1063 | 1.3 |
| 104 | 5.68 | 11.0 | 0.279 | 0.0858 | 0.8 |
| 105 | 5.83 | 10.9 | 0.349 | 0.0478 | 1.9 |
| 106 | 5.95 | 10.9 | 0.251 | 0.0976 | 0.5 |
| 107 | 6.04 | 10.9 | 0.390 | 0.1092 | 1.2 |
| 108 | 6.23 | 10.8 | 0.486 | 0.1248 | 1.3 |

The heat capacity comes to 1.24 MJ/(m³ K), and the last column to 1.27 W/(m K). The mean mode moves at 0.50 km/s and has a width of 0.070 THz, against a mean spacing between branches of 6.41/108 = 0.059 THz. Weighted by the particle conductivity, the median speed is 1.29 km/s, the median lifetime 9.2 ps and the median mean free path 13 nm.

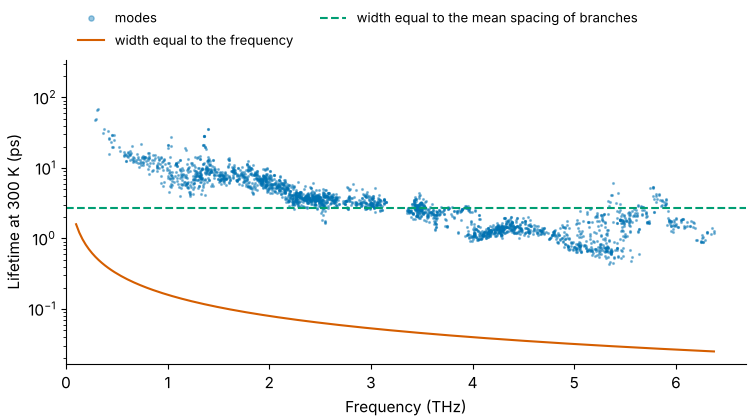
The lifetimes at 300 K of 2,500 modes of F1, picked at random from the mesh's distinct wave vectors. Modes below the dashed line overlap their neighbours, as do some above it where branches crowd. Below the solid line a mode would hardly oscillate, and none of those drawn lies there.

#### The conductivity

Conductivities are in W/(m K). x, y and z are the Cartesian axes in which the conventional cell's unit vectors are a = (1.000, 0.001, 0.000), b = (0.489, 0.872, 0.001), c = (0.140, −0.029, 0.990).

| T (K) | xx | yy | zz | yz | xz | xy | Mean as particles | Mean between branches | Mean in total | Width ÷ frequency, capped at 100%, mean by heat capacity |
| --- | --- | --- | --- | --- | --- | --- | --- | --- | --- | --- |
| 50 | 13.477 | 14.943 | 0.395 | 0.010 | 0.011 | −2.028 | 9.459 | 0.146 | 9.605 | 0.2% |
| 100 | 5.990 | 6.683 | 0.177 | 0.005 | 0.004 | −0.959 | 4.029 | 0.255 | 4.283 | 0.6% |
| 150 | 4.003 | 4.457 | 0.125 | 0.003 | 0.002 | −0.642 | 2.588 | 0.274 | 2.862 | 0.9% |
| 200 | 3.061 | 3.401 | 0.103 | 0.002 | 0.001 | −0.485 | 1.916 | 0.272 | 2.188 | 1.3% |
| 300 | 2.130 | 2.358 | 0.084 | 0.002 | 0.001 | −0.326 | 1.267 | 0.257 | 1.524 | 1.9% |
| 400 | 1.662 | 1.834 | 0.076 | 0.001 | 0.000 | −0.245 | 0.948 | 0.243 | 1.191 | 2.6% |
| 500 | 1.377 | 1.515 | 0.073 | 0.001 | 0.000 | −0.195 | 0.757 | 0.231 | 0.989 | 3.2% |
| 600 | 1.186 | 1.301 | 0.072 | 0.001 | 0.000 | −0.161 | 0.631 | 0.222 | 0.853 | 3.9% |
| 750 | 0.992 | 1.083 | 0.072 | 0.001 | 0.000 | −0.127 | 0.505 | 0.211 | 0.715 | 4.9% |
| 900 | 0.861 | 0.937 | 0.072 | 0.001 | 0.000 | −0.104 | 0.421 | 0.203 | 0.623 | 5.8% |

At 300 K the principal values are 0.0837, 1.90 and 2.59, and the terms between branches give 17% of the mean. From 300 to 600 K the mean goes as T to the power −0.84, where particles with a classical heat capacity would give −1. The value at 50 K hangs on few modes, and is the least sure.

With the heat capacity C, the mean conductivity gives the diffusivity κ/C, which sets how fast a change of temperature spreads, and the effusivity √(κC), which sets how much heat a surface takes up.

| T (K) | κ (W/(m K)) | C (MJ/(m³ K)) | Diffusivity (mm²/s) | Effusivity (W √s/(m² K)) |
| --- | --- | --- | --- | --- |
| 100 | 4.28 | 1.03 | 4.15 | 2100 |
| 300 | 1.52 | 1.24 | 1.23 | 1370 |
| 600 | 0.853 | 1.26 | 0.676 | 1040 |

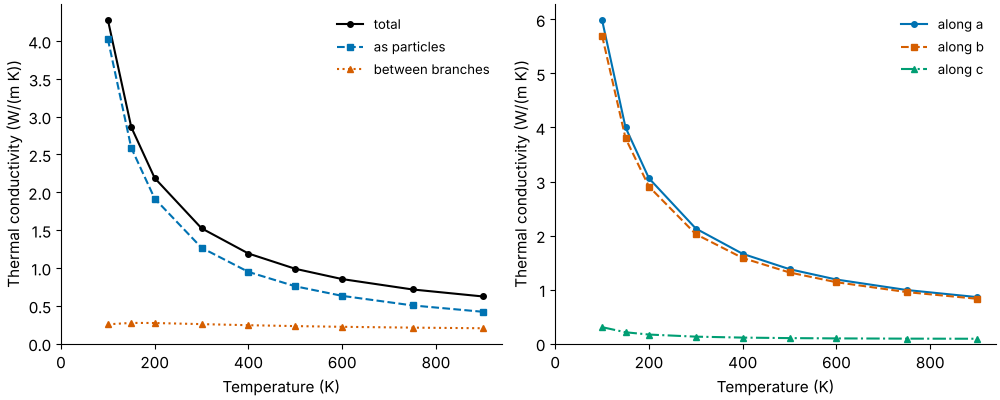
The lattice's thermal conductivity of F1, from the first run (on a mesh, with Lorentzian lines), as the mean over directions with its two parts (left), and in total along the conventional cell's axes (right).

#### Which phonons carry it

| Frequency (THz) | Particle conductivity at 300 K (mW/(m K)) |
| --- | --- |
| 0.00 to 0.32 | 41.9 |
| 0.32 to 0.64 | 187.2 |
| 0.64 to 0.96 | 231.4 |
| 0.96 to 1.28 | 200.1 |
| 1.28 to 1.60 | 201.7 |
| 1.60 to 1.92 | 195.6 |
| 1.92 to 2.24 | 82.7 |
| 2.24 to 2.57 | 34.7 |
| 2.57 to 2.89 | 33.0 |
| 2.89 to 3.21 | 7.6 |
| 3.21 to 3.53 | 3.0 |
| 3.53 to 3.85 | 4.4 |
| 3.85 to 4.17 | 2.7 |
| 4.17 to 4.49 | 6.3 |
| 4.49 to 4.81 | 11.9 |
| 4.81 to 5.13 | 9.2 |
| 5.13 to 5.45 | 5.3 |
| 5.45 to 5.77 | 3.4 |
| 5.77 to 6.09 | 3.3 |
| 6.09 to 6.41 | 1.4 |

| Mean free path up to (nm) | Share of the particle conductivity |
| --- | --- |
| 0.48 | 0.5% |
| 0.96 | 2.4% |
| 1.9 | 6.0% |
| 3.9 | 11.9% |
| 7.7 | 27.8% |
| 15 | 58.6% |
| 31 | 85.5% |
| 62 | 96.4% |

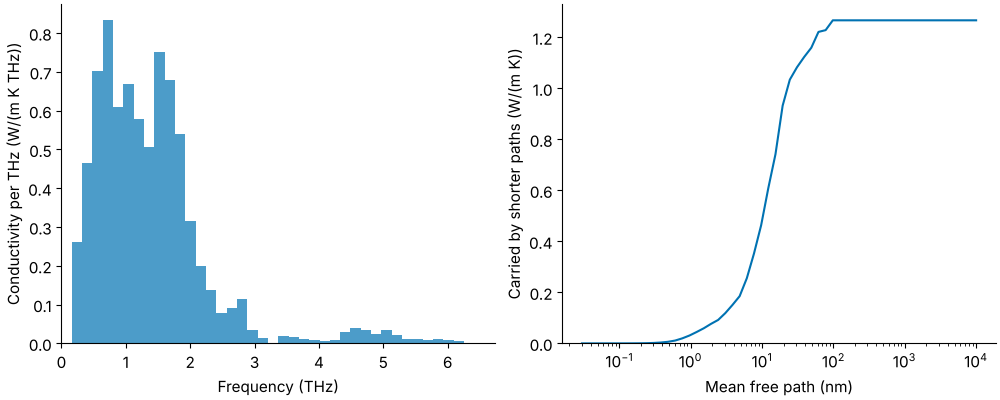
Which phonons of F1 carry the particle part of the conductivity at 300 K, by frequency (left) and accumulated over mean free path (right). Half of it comes from under 1.2 THz, and half from paths shorter than 13 nm.

Walls a distance L apart add a rate of about v/L to each mode. This is the mean conductivity with them, taking the terms between branches as unchanged, beside that of an isotopically pure crystal.

| T (K) | Large crystal | L = 10 nm | L = 30 nm | L = 100 nm | L = 1,000 nm | No isotopes |
| --- | --- | --- | --- | --- | --- | --- |
| 100 | 4.28 | 1.17 | 1.97 | 2.97 | 4.06 | 4.32 |
| 300 | 1.52 | 0.841 | 1.12 | 1.35 | 1.50 | 1.53 |
| 600 | 0.853 | 0.606 | 0.727 | 0.804 | 0.847 | 0.855 |

#### Convergence

At 300 K, as means over directions in W/(m K):

| Run | Wave vectors | Range of the constants (Å) | As particles | Between branches | Total |
| --- | --- | --- | --- | --- | --- |
| Main | 128 | 6.68 | 1.267 | 0.257 | 1.524 |
| Coarser mesh | 50 | 6.68 | 1.179 | 0.243 | 1.423 |
| Coarser mesh and shorter range | 50 | 5.46 | 1.103 | 0.242 | 1.344 |

The conductivity of F1 by mesh, at 300 K in W/(m K):

| Run | Wave vectors | Of those, on the line through Γ along the cell's longest repeat | Along that repeat | Along a | Along b | Along c | Mean | Largest share of the particle part in one mode and its images |
| --- | --- | --- | --- | --- | --- | --- | --- | --- |
| Main | 128 | 2 | 0.0837 | 2.13 | 2.03 | 0.128 | 1.52 | 1% |
| Second run | 192 | 3 | 0.173 | 2.12 | 2.00 | 0.218 | 1.54 | 1% |

The bar below also uses the test against r²SCAN+rVV10 that was made for the thermal expansion, in which the potential's harmonic forces were 0.96 times DFT's, and its anharmonic ones 1.03 times.

The runs' differences give an error bar on the mean at 300 K. Where the finer mesh gives more, what a mesh misses is taken to go as its spacing. The particle part goes as the harmonic constants to the power 3.5, over the square of the cubic ones, and the coherence roughly as the root of the harmonic ones. Scaling each set to match DFT's forces gives the last two rows.

| Source | Arithmetic | Change (W/(m K)) |
| --- | --- | --- |
| Mesh, carried on to an endless one | (1.524 − 1.423)/(∛(128/50) − 1) | 0.274 |
| Range of the constants | 1.344 − 1.423 | −0.079 |
| The potential against DFT, in the particle part | 1.267 × (1.03²/0.96^3.5 − 1) | 0.284 |
| The potential against DFT, in the coherence | 0.257 × (1/√0.96 − 1) | 0.005 |

The root of the sum of their squares is 0.402 W/(m K).

A finite mesh misses the longest sound waves, and relaxation times treat collisions that keep the crystal momentum as if they resisted the flow. Both tend to make the value too low, and leaving out four-phonon scattering and defects makes it too high.

### The polymorph's values

At 300 K the mean is 1.5 ± 0.4 W/(m K). That bar is the mean's alone, and covers the mesh and the range of the third-order constants, and the potential's difference from DFT. It doesn't cover the harmonic supercell's size, four-phonon scattering, the shift of frequencies with temperature or defects, which may matter more.

At 300 K F1 conducts 2.13, 2.03 and 0.128 W/(m K) along its conventional axes a, b and c. Half of its particle part comes from mean free paths under 13 nm, and grains of 30 nm would bring the mean down to 1.12 W/(m K).

The main mesh of F1 misses the sound waves that run straight along the cell's longest repeat. It gives 0.0837 W/(m K) that way at 300 K, against 0.173 on 192 wave vectors, which include them, and the mean goes from 1.52 to 1.54. A mesh that is fine along that line and coarse across it can overstate those waves instead. The bar doesn't cover this, and the anisotropy and the course with temperature in that direction are no surer than these differences. The formula for the coherence counts beating within one layer, chain or molecular unit as flow, even where no force joins that unit to the next. So it can overstate the conductivity across weak bonds, and with it the mean, which the bar doesn't cover. The cell of F1 nearly repeats one of 18 atoms. In such a cell this method tends to give too low a conductivity and too high a share from coherence, which the bar doesn't cover. The potential has no spins, so magnetic order, its heat capacity and its coupling to the lattice are left out. In F1 42% of the rms force at 600 K isn't harmonic, so its values at that temperature and above are rough. For Fe in F1 40% of the rms force isn't harmonic at 300 K, so that element's motion is rough from there. No separate long-range electric term is added to the phonons, so the splitting of longitudinal from transverse optical modes is missing at Γ and rough near it. The values are for a perfect crystal, and assume that the phase survives at each temperature.

Further known sources of error: the mesh of k-points or wave vectors.

## Powder patterns and thermal motion of polymorph F1

DFT here is VASP in r²SCAN+rVV10.

The phonons here are calculated in the learned interatomic potential that was used for the structure search.

A powder pattern is how a laboratory would recognise the phase. The lines' places follow from the cell by Bragg's law, λ = 2d sin θ, and their strengths from the structure factor F = Σ f·exp(−2π² g·U·g)·exp(2πi g·r), summed over the atoms. Here g is the reciprocal vector of length 1/d, r an atom's place, U its tensor of mean square displacements, and f its scattering strength. For X-rays f starts at the atomic number and falls with sin θ/λ, and for neutrons it's a fixed length, which doesn't grow with the atomic number. Both come from standard tables for neutral, natural atoms. The wavelength is set to λ = 1.5406 Å (copper Kα₁) throughout.

Polymorph F1 is an ensemble of orderings, and the values are those of ordering F1-11 (P1, 36 atoms) alone. It stands for 96% of the weight at 300 K, which is its own and that of any other orderings that weren't calculated and are assigned to it. It is periodic, so disorder among the sites isn't included.

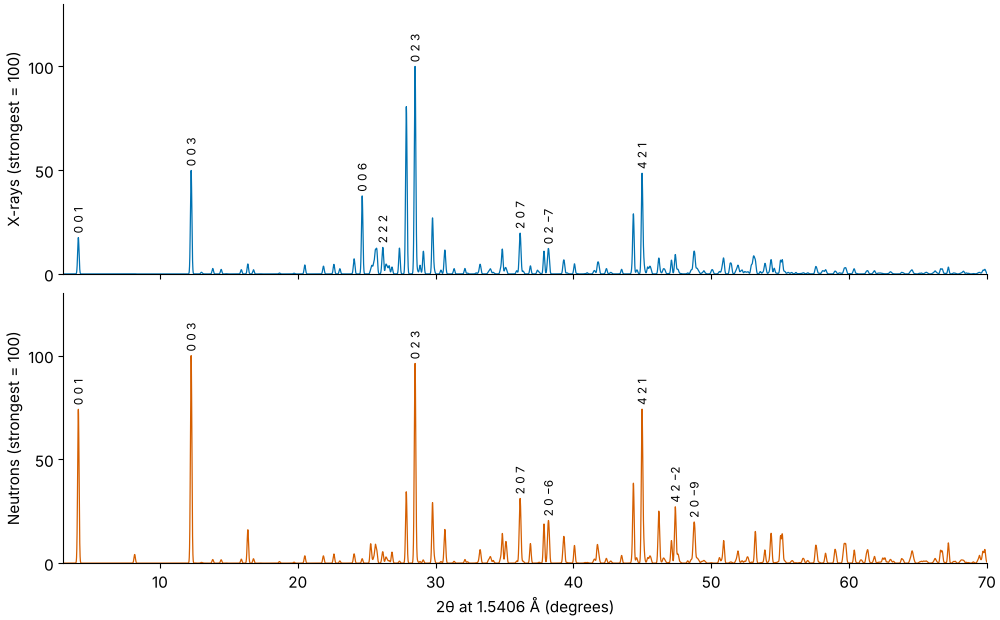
The calculated powder pattern of F1, for X-rays (top) and neutrons (bottom). Lines are given a full width of 0.12°, and some strong peaks are labelled, in the conventional cell of F1, by the reflection that adds the most at their top.

### Polymorph F1

DFT's static cell, in P1, has a = 8.026, b = 8.027 and c = 21.589 Å, with α = 87.6°, β = 82.0° and γ = 60.8°. The thermal strain comes from the learned potential's phonons in twelve strained cells. To first order it is the elastic compliance times Σ E·γ/V, where E is a mode's energy with its zero-point part, γ its Grüneisen tensor and V the volume. At 300 K that gives 0.47%, 0.47% and 1.20% along a, b and c. The cell then has a = 8.064, b = 8.065 and c = 21.849 Å, with α = 87.6°, β = 82.0° and γ = 60.8°, which is 2.2% larger in volume. The fractional coordinates are left as DFT's.

#### Thermal motion

An atom of mass m has U = Σ E·e·e*/(m·ω²), averaged over the mesh's wave vectors and summed over the branches, where E is a mode's energy with its zero-point part and e the atom's part of its eigenvector. These come from the learned potential's harmonic phonons, on a mesh of 12×12×4. A finite mesh misses a little of the longest waves' motion. At 300 K the distinct sites have the following, in Å², with B = 8π²U for the mean.

| Element and Wyckoff letter | x | y | z | Least U | Middle | Greatest | Mean U | B |
| --- | --- | --- | --- | --- | --- | --- | --- | --- |
| Fe a | 0.3885 | 0.1339 | 0.8440 | 0.0138 | 0.0146 | 0.0250 | 0.0178 | 1.41 |
| Fe a | 0.7647 | 0.1580 | 0.1564 | 0.0137 | 0.0151 | 0.0264 | 0.0184 | 1.45 |
| Fe a | 0.8910 | 0.1355 | 0.8435 | 0.0139 | 0.0146 | 0.0255 | 0.0180 | 1.42 |
| Fe a | 0.2642 | 0.6585 | 0.1563 | 0.0136 | 0.0151 | 0.0262 | 0.0183 | 1.44 |
| Ni a | 0.3899 | 0.6342 | 0.8436 | 0.0127 | 0.0130 | 0.0203 | 0.0153 | 1.21 |
| Ni a | 0.2643 | 0.1568 | 0.1551 | 0.0127 | 0.0131 | 0.0195 | 0.0151 | 1.19 |
| Ni a | 0.8893 | 0.6356 | 0.8438 | 0.0125 | 0.0133 | 0.0198 | 0.0152 | 1.20 |
| Ni a | 0.7640 | 0.6568 | 0.1552 | 0.0126 | 0.0131 | 0.0194 | 0.0150 | 1.19 |
| Zn a | 0.3120 | 0.9034 | 0.5483 | 0.0196 | 0.0224 | 0.0297 | 0.0239 | 1.89 |
| Zn a | 0.6041 | 0.1448 | 0.4470 | 0.0197 | 0.0223 | 0.0304 | 0.0241 | 1.90 |
| Zn a | 0.8122 | 0.4029 | 0.5484 | 0.0197 | 0.0224 | 0.0305 | 0.0242 | 1.91 |
| Zn a | 0.1041 | 0.6448 | 0.4471 | 0.0197 | 0.0222 | 0.0304 | 0.0241 | 1.90 |
| I a | 0.5830 | 0.2994 | 0.7704 | 0.0136 | 0.0141 | 0.0184 | 0.0153 | 1.21 |
| I a | 0.6964 | 0.9690 | 0.9172 | 0.0132 | 0.0141 | 0.0179 | 0.0151 | 1.19 |
| I a | 0.4676 | 0.5923 | 0.6121 | 0.0166 | 0.0217 | 0.0330 | 0.0238 | 1.88 |
| I a | 0.4592 | 0.3153 | 0.0817 | 0.0138 | 0.0139 | 0.0191 | 0.0156 | 1.23 |
| I a | 0.4629 | 0.8196 | 0.0839 | 0.0130 | 0.0144 | 0.0175 | 0.0149 | 1.18 |
| I a | 0.5644 | 0.9940 | 0.2263 | 0.0133 | 0.0138 | 0.0176 | 0.0149 | 1.18 |
| I a | 0.1958 | 0.9686 | 0.9178 | 0.0132 | 0.0144 | 0.0192 | 0.0156 | 1.23 |
| I a | 0.8131 | 0.8213 | 0.3833 | 0.0166 | 0.0218 | 0.0323 | 0.0236 | 1.86 |
| I a | 0.2964 | 0.8314 | 0.4338 | 0.0193 | 0.0277 | 0.0280 | 0.0250 | 1.97 |
| I a | 0.4931 | 0.0926 | 0.5615 | 0.0194 | 0.0281 | 0.0283 | 0.0253 | 2.00 |
| I a | 0.0701 | 0.0018 | 0.2308 | 0.0137 | 0.0145 | 0.0204 | 0.0162 | 1.28 |
| I a | 0.5917 | 0.7897 | 0.7710 | 0.0137 | 0.0147 | 0.0195 | 0.0160 | 1.26 |
| I a | 0.0906 | 0.7886 | 0.7726 | 0.0134 | 0.0141 | 0.0178 | 0.0151 | 1.19 |
| I a | 0.1883 | 0.4796 | 0.9157 | 0.0134 | 0.0138 | 0.0173 | 0.0148 | 1.17 |
| I a | 0.9677 | 0.0915 | 0.6124 | 0.0166 | 0.0222 | 0.0325 | 0.0238 | 1.88 |
| I a | 0.9591 | 0.8152 | 0.0822 | 0.0136 | 0.0138 | 0.0185 | 0.0153 | 1.21 |
| I a | 0.9628 | 0.3195 | 0.0835 | 0.0131 | 0.0145 | 0.0180 | 0.0152 | 1.20 |
| I a | 0.0645 | 0.4934 | 0.2262 | 0.0133 | 0.0137 | 0.0176 | 0.0149 | 1.18 |
| I a | 0.6887 | 0.4807 | 0.9152 | 0.0135 | 0.0140 | 0.0186 | 0.0154 | 1.21 |
| I a | 0.3132 | 0.3214 | 0.3832 | 0.0166 | 0.0218 | 0.0322 | 0.0235 | 1.86 |
| I a | 0.7966 | 0.3312 | 0.4338 | 0.0193 | 0.0280 | 0.0283 | 0.0252 | 1.99 |
| I a | 0.9933 | 0.5923 | 0.5615 | 0.0194 | 0.0281 | 0.0284 | 0.0253 | 2.00 |
| I a | 0.5700 | 0.5016 | 0.2307 | 0.0137 | 0.0145 | 0.0204 | 0.0162 | 1.28 |
| I a | 0.0835 | 0.3015 | 0.7691 | 0.0136 | 0.0153 | 0.0203 | 0.0164 | 1.29 |

| T (K) | Mean U of Fe | Mean U of Ni | Mean U of Zn | Mean U of I |
| --- | --- | --- | --- | --- |
| 0 | 0.0028 | 0.0025 | 0.0028 | 0.0020 |
| 100 | 0.0066 | 0.0056 | 0.0085 | 0.0064 |
| 200 | 0.0123 | 0.0103 | 0.0162 | 0.0124 |
| 300 | 0.0181 | 0.0152 | 0.0241 | 0.0184 |
| 400 | 0.0240 | 0.0201 | 0.0320 | 0.0245 |
| 600 | 0.0359 | 0.0300 | 0.0479 | 0.0367 |
| 900 | 0.0537 | 0.0449 | 0.0717 | 0.0550 |

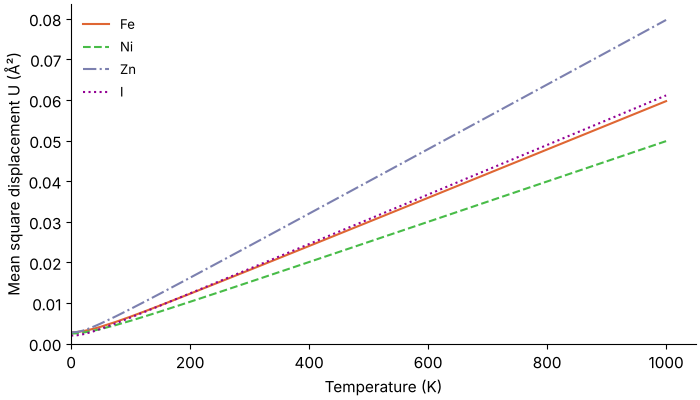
The harmonic mean square displacement along one direction in F1, averaged over directions and over each element's atoms. What remains at 0 K is zero-point motion.

#### The strongest X-ray line, worked through

For 0 2 3, d = 3.1258 Å, so 2θ = 28.53° and sin θ/λ = 0.1600 per Å. Each element's sum is over its atoms in the calculated cell of 36, and holds their phases and thermal factors.

| Element | f (electrons) | Sum, real part | Imaginary part |
| --- | --- | --- | --- |
| Fe | 21.46 | 1.032 | −3.721 |
| Ni | 23.59 | 0.962 | −3.754 |
| Zn | 25.74 | −3.125 | −0.825 |
| I | 45.01 | 8.722 | −15.438 |

Adding f times each sum gives |F| = 953.8 electrons. The line's strength is |F|² times the number of equivalent reflections, 2, times the Lorentz and polarisation factor (1 + cos²2θ)/(sin²θ·cos θ) = 30.1. Neutrons have the same form without the factor 1 + cos²2θ.

#### Lines

From 2θ = 3.1° to 70°, 237 distinct reflections reach 1% of the strongest for X-rays or for neutrons. These are the 150 strongest. Reflections that overlap are listed apart.

| h k l | d (Å) | 2θ (°) | Equivalents | X-ray F (electrons) | X-ray strength (strongest = 100) | Neutron F (fm) | Neutron strength (strongest = 100) |
| --- | --- | --- | --- | --- | --- | --- | --- |
| 0 0 1 | 21.6286 | 4.08 | 2 | 75.1 | 32.4 | 29.3 | 74.1 |
| 0 0 2 | 10.8143 | 8.17 | 2 | 9.3 | 0.1 | 13.9 | 4.2 |
| 0 0 3 | 7.2095 | 12.27 | 2 | 382.8 | 92.1 | 101.8 | 100.0 |
| 1 1 −1 | 6.3960 | 13.83 | 2 | 99.3 | 4.9 | 15.1 | 1.7 |
| 1 1 2 | 6.1271 | 14.44 | 2 | 94.6 | 4.0 | 15.2 | 1.6 |
| 1 1 −2 | 5.5673 | 15.91 | 2 | 101.5 | 3.8 | 18.3 | 1.9 |
| 0 0 4 | 5.4072 | 16.38 | 2 | 159.6 | 8.9 | 54.3 | 16.1 |
| 1 1 3 | 5.2764 | 16.79 | 2 | 106.4 | 3.8 | 20.2 | 2.1 |
| 0 0 5 | 4.3257 | 20.52 | 2 | 190.5 | 8.0 | 31.7 | 3.5 |
| 1 −1 1 | 4.0637 | 21.85 | 2 | 107.4 | 2.2 | 21.7 | 1.5 |
| 1 −1 0 | 4.0621 | 21.86 | 2 | 108.1 | 2.2 | 21.7 | 1.5 |
| 1 1 −4 | 4.0579 | 21.89 | 2 | 119.0 | 2.7 | 14.6 | 0.7 |
| 1 −1 2 | 3.9289 | 22.61 | 2 | 155.2 | 4.3 | 27.8 | 2.2 |
| −1 1 1 | 3.9246 | 22.64 | 2 | 157.9 | 4.5 | 28.1 | 2.3 |
| 1 1 5 | 3.8545 | 23.06 | 2 | 164.9 | 4.7 | 19.4 | 1.1 |
| 1 −1 3 | 3.6939 | 24.07 | 2 | 214.7 | 7.3 | 30.5 | 2.4 |
| −1 1 2 | 3.6880 | 24.11 | 2 | 214.7 | 7.2 | 30.6 | 2.4 |
| 0 0 6 | 3.6048 | 24.68 | 2 | 682.0 | 69.5 | 29.5 | 2.1 |
| 2 0 1 | 3.5185 | 25.29 | 2 | 108.5 | 1.7 | 43.4 | 4.4 |
| 0 2 0 | 3.5185 | 25.29 | 2 | 101.7 | 1.5 | 44.7 | 4.7 |
| 1 1 −5 | 3.5055 | 25.39 | 2 | 218.8 | 6.7 | 24.5 | 1.4 |
| 0 2 −1 | 3.4892 | 25.51 | 2 | 168.7 | 4.0 | 22.5 | 1.2 |
| 2 0 0 | 3.4873 | 25.52 | 2 | 184.4 | 4.7 | 22.9 | 1.2 |
| 2 2 1 | 3.4726 | 25.63 | 2 | 367.5 | 18.6 | 60.2 | 8.3 |
| 2 0 2 | 3.4587 | 25.74 | 2 | 137.0 | 2.6 | 15.6 | 0.6 |
| 2 2 0 | 3.4586 | 25.74 | 2 | 334.3 | 15.3 | 42.8 | 4.1 |
| 0 2 1 | 3.4567 | 25.75 | 2 | 131.9 | 2.4 | 18.6 | 0.8 |
| 1 −1 4 | 3.4086 | 26.12 | 2 | 223.2 | 6.6 | 30.1 | 2.0 |
| −1 1 3 | 3.4022 | 26.17 | 2 | 222.2 | 6.5 | 29.9 | 2.0 |
| 2 2 2 | 3.3996 | 26.19 | 2 | 326.6 | 14.1 | 33.8 | 2.5 |
| 0 2 −2 | 3.3754 | 26.38 | 2 | 170.4 | 3.8 | 25.8 | 1.4 |
| 2 0 −1 | 3.3718 | 26.41 | 2 | 185.7 | 4.5 | 26.0 | 1.5 |
| 2 2 −1 | 3.3605 | 26.50 | 2 | 205.3 | 5.4 | 25.6 | 1.4 |
| 1 1 6 | 3.3442 | 26.63 | 2 | 237.1 | 7.2 | 23.6 | 1.2 |
| 2 0 3 | 3.3206 | 26.83 | 2 | 164.8 | 3.4 | 38.5 | 3.1 |
| 0 2 2 | 3.3171 | 26.86 | 2 | 154.4 | 3.0 | 34.0 | 2.4 |
| 2 2 3 | 3.2547 | 27.38 | 2 | 437.7 | 23.0 | 21.9 | 1.0 |
| 0 2 −3 | 3.1996 | 27.86 | 2 | 709.1 | 58.1 | 30.1 | 1.8 |
| 2 2 −2 | 3.1980 | 27.88 | 2 | 612.4 | 43.3 | 126.4 | 31.1 |
| 2 0 −2 | 3.1950 | 27.90 | 2 | 698.5 | 56.2 | 30.2 | 1.8 |
| 2 0 4 | 3.1301 | 28.49 | 2 | 951.0 | 99.7 | 167.0 | 52.1 |
| 0 2 3 | 3.1258 | 28.53 | 2 | 953.8 | 100.0 | 167.1 | 52.0 |
| 0 0 7 | 3.0898 | 28.87 | 2 | 268.6 | 7.7 | 20.8 | 0.8 |
| 1 1 −6 | 3.0672 | 29.09 | 2 | 219.3 | 5.1 | 23.3 | 1.0 |
| 2 2 4 | 3.0635 | 29.13 | 2 | 390.0 | 16.0 | 19.3 | 0.7 |
| 2 2 −3 | 2.9977 | 29.78 | 2 | 699.7 | 49.1 | 129.0 | 28.6 |
| 0 2 −4 | 2.9898 | 29.86 | 2 | 150.9 | 2.3 | 31.0 | 1.6 |
| 2 0 −3 | 2.9849 | 29.91 | 2 | 158.6 | 2.5 | 31.9 | 1.7 |
| 1 1 7 | 2.9386 | 30.39 | 2 | 188.0 | 3.4 | 21.6 | 0.8 |
| 2 0 5 | 2.9146 | 30.65 | 2 | 339.0 | 10.8 | 71.6 | 8.3 |
| 0 2 4 | 2.9100 | 30.70 | 2 | 373.7 | 13.1 | 78.4 | 10.0 |
| 2 2 5 | 2.8516 | 31.34 | 2 | 229.7 | 4.7 | 23.7 | 0.9 |
| 2 2 −4 | 2.7836 | 32.13 | 2 | 239.0 | 4.9 | 34.3 | 1.7 |
| 2 0 6 | 2.6955 | 33.21 | 2 | 267.6 | 5.7 | 55.0 | 4.2 |
| 0 2 5 | 2.6909 | 33.27 | 2 | 236.3 | 4.4 | 49.2 | 3.4 |
| 2 2 6 | 2.6382 | 33.95 | 2 | 211.6 | 3.4 | 41.3 | 2.3 |
| 2 2 −5 | 2.5725 | 34.85 | 2 | 540.3 | 20.9 | 103.6 | 13.8 |
| 0 2 −6 | 2.5560 | 35.08 | 2 | 201.3 | 2.9 | 71.0 | 6.4 |
| 2 0 −5 | 2.5513 | 35.15 | 2 | 199.1 | 2.8 | 69.0 | 6.0 |
| 2 0 7 | 2.4858 | 36.10 | 2 | 588.2 | 22.9 | 127.6 | 19.5 |
| 0 2 6 | 2.4815 | 36.17 | 2 | 573.3 | 21.6 | 124.9 | 18.7 |
| 2 2 7 | 2.4350 | 36.88 | 2 | 335.8 | 7.1 | 90.0 | 9.3 |
| 0 0 9 | 2.4032 | 37.39 | 2 | 229.4 | 3.2 | 6.6 | 0.0 |
| 2 2 −6 | 2.3740 | 37.87 | 2 | 583.2 | 20.2 | 130.9 | 18.9 |
| 1 −1 8 | 2.3574 | 38.14 | 2 | 303.3 | 5.4 | 44.6 | 2.2 |
| 0 2 −7 | 2.3565 | 38.16 | 2 | 382.5 | 8.6 | 98.9 | 10.6 |
| −1 1 7 | 2.3528 | 38.22 | 2 | 304.3 | 5.4 | 44.7 | 2.2 |
| 2 0 −6 | 2.3522 | 38.23 | 2 | 399.8 | 9.3 | 102.4 | 11.3 |
| 2 0 8 | 2.2923 | 39.27 | 2 | 375.5 | 7.7 | 87.5 | 7.9 |
| 0 2 7 | 2.2883 | 39.34 | 2 | 386.3 | 8.2 | 90.9 | 8.5 |
| 2 2 8 | 2.2479 | 40.08 | 2 | 413.5 | 9.0 | 92.5 | 8.5 |
| 2 0 −7 | 2.1713 | 41.56 | 2 | 214.7 | 2.2 | 39.5 | 1.5 |
| 0 0 10 | 2.1629 | 41.73 | 2 | 145.1 | 1.0 | 77.3 | 5.5 |
| 1 −1 9 | 2.1612 | 41.76 | 2 | 386.5 | 7.2 | 60.6 | 3.4 |
| −1 1 8 | 2.1572 | 41.84 | 2 | 385.2 | 7.1 | 60.4 | 3.4 |
| 2 2 9 | 2.0787 | 43.50 | 2 | 306.6 | 4.1 | 65.7 | 3.7 |
| 3 3 −4 | 2.0447 | 44.26 | 2 | 271.1 | 3.1 | 45.0 | 1.7 |
| 3 3 6 | 2.0424 | 44.32 | 2 | 259.0 | 2.8 | 44.5 | 1.6 |
| 2 −2 1 | 2.0405 | 44.36 | 2 | 1103.7 | 50.9 | 211.2 | 37.0 |
| 2 4 0 | 2.0140 | 44.97 | 2 | 689.3 | 19.3 | 140.2 | 15.9 |
| 4 2 1 | 2.0137 | 44.98 | 2 | 707.7 | 20.3 | 144.0 | 16.8 |
| 4 2 2 | 2.0137 | 44.98 | 2 | 684.2 | 19.0 | 138.9 | 15.6 |
| 2 4 1 | 2.0136 | 44.98 | 2 | 698.3 | 19.8 | 142.0 | 16.4 |
| 0 2 −9 | 2.0124 | 45.01 | 2 | 550.3 | 12.3 | 112.2 | 10.2 |
| 2 0 −8 | 2.0090 | 45.09 | 2 | 526.8 | 11.2 | 107.2 | 9.3 |
| 1 1 −10 | 2.0051 | 45.18 | 2 | 235.8 | 2.2 | 32.6 | 0.9 |
| 1 −1 10 | 1.9900 | 45.55 | 2 | 296.6 | 3.5 | 48.5 | 1.9 |
| −1 1 9 | 1.9865 | 45.63 | 2 | 295.1 | 3.4 | 48.4 | 1.9 |
| 2 −2 4 | 1.9644 | 46.17 | 2 | 275.6 | 2.9 | 96.2 | 7.2 |
| 2 4 −2 | 1.9644 | 46.17 | 2 | 246.0 | 2.3 | 66.2 | 3.4 |
| 4 2 −1 | 1.9633 | 46.20 | 2 | 234.5 | 2.1 | 62.1 | 3.0 |
| 4 2 4 | 1.9632 | 46.20 | 2 | 255.4 | 2.5 | 68.4 | 3.6 |
| 2 4 3 | 1.9625 | 46.22 | 2 | 254.1 | 2.5 | 66.3 | 3.4 |
| −2 2 2 | 1.9623 | 46.23 | 2 | 257.6 | 2.5 | 92.7 | 6.6 |
| 3 3 −5 | 1.9513 | 46.50 | 2 | 264.0 | 2.6 | 42.9 | 1.4 |
| 3 3 7 | 1.9488 | 46.57 | 2 | 257.3 | 2.5 | 42.8 | 1.4 |
| 1 1 11 | 1.9459 | 46.64 | 2 | 264.6 | 2.6 | 34.9 | 0.9 |
| 2 2 10 | 1.9272 | 47.12 | 2 | 581.0 | 12.3 | 120.5 | 10.9 |
| 2 4 −3 | 1.9179 | 47.36 | 2 | 368.6 | 4.9 | 101.6 | 7.7 |
| 4 2 −2 | 1.9166 | 47.40 | 2 | 366.4 | 4.8 | 102.3 | 7.8 |
| 4 2 5 | 1.9164 | 47.40 | 2 | 354.8 | 4.5 | 98.0 | 7.1 |
| 2 4 4 | 1.9153 | 47.43 | 2 | 349.3 | 4.4 | 97.6 | 7.1 |
| 1 3 −8 | 1.8745 | 48.53 | 2 | 257.7 | 2.3 | 37.9 | 1.0 |
| 3 1 −7 | 1.8719 | 48.60 | 2 | 256.0 | 2.2 | 37.4 | 1.0 |
| 0 2 −10 | 1.8674 | 48.72 | 2 | 647.9 | 14.2 | 139.8 | 13.8 |
| 2 0 −9 | 1.8644 | 48.81 | 2 | 654.4 | 14.4 | 141.3 | 14.1 |
| 2 0 11 | 1.8215 | 50.03 | 2 | 279.3 | 2.5 | 5.0 | 0.0 |
| 0 2 10 | 1.8187 | 50.12 | 2 | 291.8 | 2.7 | 4.5 | 0.0 |
| 0 0 12 | 1.8024 | 50.60 | 2 | 222.8 | 1.5 | 59.5 | 2.4 |
| 2 2 11 | 1.7923 | 50.91 | 2 | 528.5 | 8.5 | 121.8 | 9.7 |
| 2 −2 7 | 1.7773 | 51.37 | 2 | 514.5 | 7.9 | 25.7 | 0.4 |
| −2 2 5 | 1.7742 | 51.47 | 2 | 504.3 | 7.6 | 26.4 | 0.5 |
| 0 4 0 | 1.7592 | 51.93 | 2 | 279.3 | 2.3 | 55.0 | 1.9 |
| 4 0 4 | 1.7293 | 52.90 | 2 | 348.0 | 3.4 | 19.7 | 0.2 |
| 0 4 2 | 1.7283 | 52.93 | 2 | 318.7 | 2.8 | 19.7 | 0.2 |
| 2 4 −6 | 1.7259 | 53.01 | 2 | 417.5 | 4.9 | 10.7 | 0.1 |
| 4 2 −5 | 1.7243 | 53.07 | 2 | 422.3 | 5.0 | 10.8 | 0.1 |
| 4 2 8 | 1.7240 | 53.08 | 2 | 417.9 | 4.9 | 10.8 | 0.1 |
| 2 4 7 | 1.7225 | 53.13 | 2 | 420.8 | 4.9 | 11.0 | 0.1 |
| 0 4 −3 | 1.7209 | 53.18 | 2 | 470.7 | 6.1 | 120.1 | 8.8 |
| 4 0 −1 | 1.7195 | 53.23 | 2 | 454.5 | 5.7 | 115.1 | 8.1 |
| 4 4 4 | 1.6998 | 53.89 | 2 | 387.3 | 4.0 | 95.7 | 5.5 |
| 4 0 5 | 1.6990 | 53.92 | 2 | 306.6 | 2.5 | 17.6 | 0.2 |
| 0 4 3 | 1.6976 | 53.97 | 2 | 301.8 | 2.4 | 18.6 | 0.2 |
| 0 4 −4 | 1.6877 | 54.31 | 2 | 518.6 | 7.1 | 116.8 | 8.1 |
| 4 0 −2 | 1.6859 | 54.37 | 2 | 554.7 | 8.1 | 124.4 | 9.1 |
| 4 4 −2 | 1.6802 | 54.57 | 2 | 435.9 | 5.0 | 14.1 | 0.1 |
| 4 4 5 | 1.6673 | 55.03 | 2 | 667.2 | 11.4 | 146.8 | 12.5 |
| 0 0 13 | 1.6637 | 55.16 | 2 | 690.5 | 12.2 | 153.2 | 13.5 |
| 0 4 −6 | 1.5998 | 57.57 | 2 | 442.5 | 4.5 | 101.6 | 5.6 |
| 4 0 −4 | 1.5975 | 57.66 | 2 | 400.5 | 3.7 | 91.9 | 4.5 |
| 2 0 13 | 1.5875 | 58.06 | 2 | 311.8 | 2.2 | 9.2 | 0.0 |
| 4 4 7 | 1.5816 | 58.29 | 2 | 295.8 | 2.0 | 85.0 | 3.8 |
| 4 0 8 | 1.5651 | 58.97 | 2 | 255.5 | 1.4 | 83.4 | 3.6 |
| 0 4 6 | 1.5629 | 59.06 | 2 | 265.2 | 1.5 | 84.7 | 3.7 |
| 4 4 −5 | 1.5505 | 59.58 | 2 | 166.9 | 0.6 | 80.1 | 3.3 |
| 0 4 −7 | 1.5486 | 59.66 | 2 | 452.9 | 4.4 | 120.8 | 7.4 |
| 4 0 −5 | 1.5462 | 59.76 | 2 | 457.5 | 4.5 | 122.7 | 7.7 |
| 4 4 8 | 1.5318 | 60.38 | 2 | 445.0 | 4.1 | 111.5 | 6.2 |
| 4 0 9 | 1.5120 | 61.26 | 2 | 305.5 | 1.9 | 81.0 | 3.2 |
| 0 4 7 | 1.5097 | 61.36 | 2 | 344.0 | 2.4 | 90.9 | 4.0 |
| 4 4 −6 | 1.4989 | 61.85 | 2 | 288.3 | 1.6 | 70.0 | 2.4 |
| 2 −2 11 | 1.4858 | 62.46 | 2 | 100.4 | 0.2 | 69.6 | 2.3 |
| −2 2 9 | 1.4827 | 62.60 | 2 | 110.9 | 0.2 | 72.9 | 2.5 |
| 0 0 15 | 1.4419 | 64.58 | 2 | 342.5 | 2.1 | 78.5 | 2.8 |
| 4 0 11 | 1.4023 | 66.64 | 2 | 480.1 | 3.9 | 114.7 | 5.7 |
| 0 4 9 | 1.3999 | 66.77 | 2 | 464.3 | 3.6 | 110.9 | 5.3 |
| 4 4 −8 | 1.3918 | 67.21 | 2 | 607.7 | 6.1 | 150.7 | 9.8 |
| 4 0 12 | 1.3477 | 69.72 | 2 | 413.7 | 2.6 | 109.4 | 4.9 |
| 0 4 10 | 1.3454 | 69.85 | 2 | 441.5 | 3.0 | 117.0 | 5.6 |

### Limits

As a test, six supercells were drawn from the harmonic phonons' own distribution of displacements, with zero-point motion. This is the rms force that the harmonic constants miss in them, as a share of the whole, at the first of 100, 300 and 600 K where it passes 40%. A large share need not shift an element's mean frequency much.

| T (K) | All atoms of F1 | Fe | Ni | Zn | I |
| --- | --- | --- | --- | --- | --- |
| 300 | 32% | 40% | 34% | 29% | 30% |
| 600 | 42% | 40% | 51% | 38% | 40% |

Texture, absorption, anomalous scattering and diffuse scattering are left out. Each ordering is periodic, so lines that come only from its order would be weaker, broader or absent in a disordered sample. The neutron pattern is the nuclei's alone, with no magnetic lines. In F1 42% of the rms force at 600 K isn't harmonic, so its values at that temperature and above are rough. For Fe in F1 40% of the rms force isn't harmonic at 300 K, so that element's motion is rough from there. No separate long-range electric term is added to the phonons, so the splitting of longitudinal from transverse optical modes is missing at Γ and rough near it. Fluorescence from Fe would raise the background at this wavelength (copper Kα₁).



Further known sources of error: the form of the fit or interpolation; the mesh of k-points or wave vectors.

## Local structure and the atoms' vibrations of polymorph F1

The phonons here are calculated in the learned interatomic potential that was used for the structure search.

Total scattering and X-ray absorption fine structure see distances between atoms, blurred by vibration. Neighbours tend to move together, so the blur is less than their separate motions would give. For two atoms joined by the unit vector d, the mean square relative displacement is σ² = d·U₁·d + d·U₂·d − 2⟨(d·u₁)(d·u₂)⟩, where U is an atom's own mean square displacement and the last term is summed over all the phonons with their phases.

Polymorph F1 is an ensemble of orderings, and the values are those of ordering F1-11 (P1, 36 atoms) alone. It stands for 96% of the weight at 300 K, which is its own and that of any other orderings that weren't calculated and are assigned to it. It is periodic, so disorder among the sites isn't included.

### Polymorph F1

The phonons are the learned potential's, from a supercell of 252 atoms and a mesh of 12×12×4 wave vectors. Distances are those of its static structure, with no thermal expansion.

#### Near contacts

Each row is a set of contacts that symmetry makes equal, in the first shell of its two elements. Two elements are listed if their shortest distance is within 1.25 times the larger of their nearest-neighbour distances. A shell ends at the widest gap in their distances that begins within 1.35 times the shortest. σ² is in Å². The last column is the share of the two atoms' separate motion at 300 K that their moving together removes.

| Pair | Length (Å) | In the primitive cell | σ² at 20 K | σ² at 100 K | σ² at 200 K | σ² at 300 K | σ² at 450 K | σ² at 600 K | Correlation |
| --- | --- | --- | --- | --- | --- | --- | --- | --- | --- |
| Fe–I | 2.798 | 1 | 0.0030 | 0.0041 | 0.0069 | 0.0099 | 0.0145 | 0.0192 | 69% |
| Fe–I | 2.799 | 1 | 0.0030 | 0.0042 | 0.0070 | 0.0101 | 0.0149 | 0.0198 | 68% |
| Fe–I | 2.802 | 1 | 0.0031 | 0.0043 | 0.0071 | 0.0102 | 0.0151 | 0.0200 | 68% |
| Fe–I | 2.802 | 1 | 0.0030 | 0.0042 | 0.0070 | 0.0100 | 0.0148 | 0.0196 | 68% |
| Fe–I | 2.803 | 1 | 0.0030 | 0.0042 | 0.0070 | 0.0101 | 0.0149 | 0.0197 | 68% |
| Fe–I | 2.804 | 1 | 0.0031 | 0.0043 | 0.0071 | 0.0102 | 0.0150 | 0.0199 | 68% |
| Fe–I | 2.810 | 1 | 0.0032 | 0.0045 | 0.0075 | 0.0108 | 0.0160 | 0.0212 | 67% |
| Fe–I | 2.815 | 1 | 0.0032 | 0.0046 | 0.0077 | 0.0111 | 0.0164 | 0.0217 | 68% |
| Fe–I | 2.820 | 1 | 0.0032 | 0.0045 | 0.0075 | 0.0108 | 0.0159 | 0.0211 | 66% |
| Fe–I | 2.820 | 1 | 0.0032 | 0.0044 | 0.0075 | 0.0108 | 0.0159 | 0.0210 | 67% |
| Fe–I | 2.822 | 1 | 0.0032 | 0.0045 | 0.0076 | 0.0110 | 0.0162 | 0.0214 | 65% |
| Fe–I | 2.822 | 1 | 0.0032 | 0.0046 | 0.0078 | 0.0113 | 0.0167 | 0.0221 | 66% |
| Fe–I | 2.823 | 1 | 0.0032 | 0.0045 | 0.0077 | 0.0111 | 0.0163 | 0.0216 | 66% |
| Fe–I | 2.823 | 1 | 0.0033 | 0.0047 | 0.0079 | 0.0114 | 0.0168 | 0.0223 | 66% |
| Fe–I | 2.825 | 1 | 0.0033 | 0.0047 | 0.0080 | 0.0115 | 0.0170 | 0.0225 | 66% |
| Fe–I | 2.825 | 1 | 0.0033 | 0.0047 | 0.0079 | 0.0114 | 0.0168 | 0.0223 | 66% |
| Fe–I | 2.827 | 1 | 0.0033 | 0.0048 | 0.0081 | 0.0117 | 0.0173 | 0.0229 | 65% |
| Fe–I | 2.828 | 1 | 0.0033 | 0.0048 | 0.0081 | 0.0117 | 0.0173 | 0.0229 | 66% |
| Fe–I | 2.828 | 1 | 0.0033 | 0.0048 | 0.0081 | 0.0118 | 0.0173 | 0.0230 | 66% |
| Fe–I | 2.830 | 1 | 0.0033 | 0.0048 | 0.0082 | 0.0119 | 0.0176 | 0.0233 | 66% |
| Fe–I | 2.831 | 1 | 0.0033 | 0.0048 | 0.0082 | 0.0119 | 0.0176 | 0.0234 | 65% |
| Fe–I | 2.831 | 1 | 0.0033 | 0.0048 | 0.0082 | 0.0119 | 0.0176 | 0.0234 | 66% |
| Fe–I | 2.831 | 1 | 0.0033 | 0.0048 | 0.0082 | 0.0119 | 0.0176 | 0.0233 | 66% |
| Fe–I | 2.832 | 1 | 0.0033 | 0.0049 | 0.0083 | 0.0121 | 0.0178 | 0.0236 | 66% |
| Ni–I | 2.737 | 1 | 0.0030 | 0.0041 | 0.0069 | 0.0099 | 0.0146 | 0.0194 | 66% |
| Ni–I | 2.746 | 1 | 0.0030 | 0.0043 | 0.0072 | 0.0103 | 0.0152 | 0.0202 | 65% |
| Ni–I | 2.748 | 1 | 0.0031 | 0.0044 | 0.0073 | 0.0106 | 0.0156 | 0.0207 | 65% |
| Ni–I | 2.749 | 1 | 0.0031 | 0.0043 | 0.0073 | 0.0105 | 0.0155 | 0.0206 | 64% |
| Ni–I | 2.749 | 1 | 0.0031 | 0.0044 | 0.0074 | 0.0107 | 0.0157 | 0.0208 | 65% |
| Ni–I | 2.749 | 1 | 0.0031 | 0.0044 | 0.0073 | 0.0106 | 0.0156 | 0.0207 | 64% |
| Ni–I | 2.754 | 1 | 0.0031 | 0.0045 | 0.0076 | 0.0110 | 0.0162 | 0.0214 | 64% |
| Ni–I | 2.755 | 1 | 0.0031 | 0.0045 | 0.0076 | 0.0110 | 0.0162 | 0.0215 | 64% |
| Ni–I | 2.755 | 1 | 0.0031 | 0.0044 | 0.0075 | 0.0108 | 0.0159 | 0.0211 | 63% |
| Ni–I | 2.755 | 1 | 0.0031 | 0.0044 | 0.0074 | 0.0107 | 0.0158 | 0.0209 | 63% |
| Ni–I | 2.756 | 1 | 0.0031 | 0.0044 | 0.0075 | 0.0108 | 0.0159 | 0.0211 | 64% |
| Ni–I | 2.757 | 1 | 0.0031 | 0.0045 | 0.0075 | 0.0109 | 0.0160 | 0.0212 | 63% |
| Ni–I | 2.758 | 1 | 0.0032 | 0.0046 | 0.0078 | 0.0112 | 0.0166 | 0.0220 | 64% |
| Ni–I | 2.759 | 1 | 0.0031 | 0.0045 | 0.0076 | 0.0110 | 0.0163 | 0.0216 | 63% |
| Ni–I | 2.759 | 1 | 0.0031 | 0.0045 | 0.0076 | 0.0110 | 0.0163 | 0.0216 | 63% |
| Ni–I | 2.760 | 1 | 0.0032 | 0.0045 | 0.0077 | 0.0111 | 0.0164 | 0.0217 | 64% |
| Ni–I | 2.760 | 1 | 0.0032 | 0.0047 | 0.0079 | 0.0115 | 0.0170 | 0.0225 | 63% |
| Ni–I | 2.760 | 1 | 0.0032 | 0.0045 | 0.0077 | 0.0111 | 0.0164 | 0.0217 | 63% |
| Ni–I | 2.760 | 1 | 0.0032 | 0.0046 | 0.0078 | 0.0113 | 0.0166 | 0.0220 | 64% |
| Ni–I | 2.765 | 1 | 0.0032 | 0.0046 | 0.0079 | 0.0114 | 0.0168 | 0.0223 | 62% |
| Ni–I | 2.767 | 1 | 0.0033 | 0.0048 | 0.0082 | 0.0118 | 0.0174 | 0.0231 | 63% |
| Ni–I | 2.767 | 1 | 0.0033 | 0.0048 | 0.0081 | 0.0118 | 0.0174 | 0.0231 | 62% |
| Ni–I | 2.767 | 1 | 0.0032 | 0.0047 | 0.0079 | 0.0115 | 0.0170 | 0.0225 | 62% |
| Ni–I | 2.772 | 1 | 0.0033 | 0.0050 | 0.0085 | 0.0124 | 0.0183 | 0.0242 | 62% |
| Zn–I | 2.596 | 1 | 0.0022 | 0.0026 | 0.0040 | 0.0056 | 0.0081 | 0.0107 | 90% |
| Zn–I | 2.596 | 1 | 0.0022 | 0.0026 | 0.0040 | 0.0056 | 0.0081 | 0.0107 | 90% |
| Zn–I | 2.597 | 1 | 0.0022 | 0.0026 | 0.0040 | 0.0056 | 0.0081 | 0.0107 | 90% |
| Zn–I | 2.598 | 1 | 0.0022 | 0.0026 | 0.0040 | 0.0056 | 0.0082 | 0.0108 | 90% |
| Zn–I | 2.607 | 1 | 0.0022 | 0.0026 | 0.0041 | 0.0057 | 0.0083 | 0.0110 | 86% |
| Zn–I | 2.608 | 1 | 0.0022 | 0.0027 | 0.0041 | 0.0057 | 0.0083 | 0.0110 | 86% |
| Zn–I | 2.609 | 1 | 0.0022 | 0.0027 | 0.0041 | 0.0058 | 0.0084 | 0.0111 | 86% |
| Zn–I | 2.609 | 1 | 0.0022 | 0.0027 | 0.0041 | 0.0058 | 0.0084 | 0.0111 | 86% |
| Zn–I | 2.611 | 1 | 0.0022 | 0.0027 | 0.0042 | 0.0059 | 0.0086 | 0.0113 | 86% |
| Zn–I | 2.611 | 1 | 0.0022 | 0.0027 | 0.0042 | 0.0059 | 0.0086 | 0.0113 | 86% |
| Zn–I | 2.612 | 1 | 0.0023 | 0.0027 | 0.0042 | 0.0060 | 0.0087 | 0.0114 | 86% |
| Zn–I | 2.612 | 1 | 0.0023 | 0.0027 | 0.0042 | 0.0060 | 0.0087 | 0.0114 | 86% |
| Zn–I | 2.613 | 1 | 0.0023 | 0.0027 | 0.0042 | 0.0060 | 0.0087 | 0.0115 | 86% |
| Zn–I | 2.613 | 1 | 0.0023 | 0.0027 | 0.0042 | 0.0060 | 0.0087 | 0.0114 | 86% |
| Zn–I | 2.613 | 1 | 0.0023 | 0.0027 | 0.0042 | 0.0060 | 0.0087 | 0.0115 | 86% |
| Zn–I | 2.613 | 1 | 0.0023 | 0.0027 | 0.0042 | 0.0060 | 0.0087 | 0.0115 | 86% |

Where a shell is narrow, a measurement sees its thermal σ² and the static variance of its lengths added together. By kind, and split at any gap of over 0.2 Å, these are:

| Pair | Contacts in the primitive cell | Mean length (Å) | Static variance (Å²) | Thermal σ² at 20 K (Å²) | At 300 K | Range of lengths (Å) | Range of σ² at 300 K |
| --- | --- | --- | --- | --- | --- | --- | --- |
| Fe–I | 24 | 2.819 | 0.0001 | 0.0032 | 0.0111 | 2.798 to 2.832 | 0.0099 to 0.0121 |
| Ni–I | 24 | 2.757 | 0.0001 | 0.0031 | 0.0110 | 2.737 to 2.772 | 0.0099 to 0.0124 |
| Zn–I | 16 | 2.607 | 0.0000 | 0.0022 | 0.0058 | 2.596 to 2.613 | 0.0056 to 0.0060 |

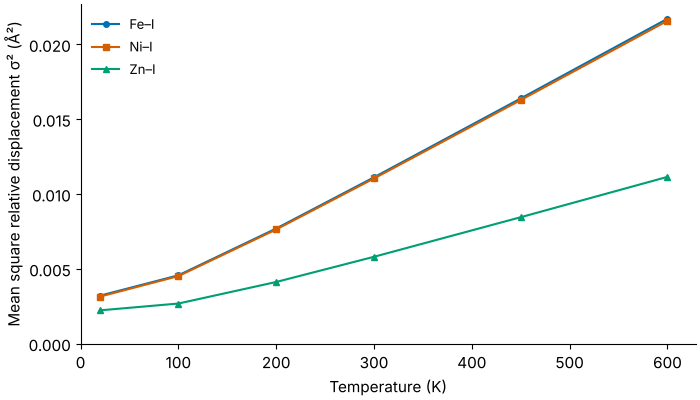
The mean σ² of each kind of near contact in F1. A stiff bond has a small value that rises slowly.

#### Pair distribution

Every pair within 13.5 Å adds a Gaussian of variance σ² at its distance. With ρᵢⱼ(r) the pairs of two elements per Å and per atom, each counted from both of its atoms, ρ the atoms per Å³ and w an element's weight, G(r) = Σ wᵢ·wⱼ·ρᵢⱼ(r)/(⟨w⟩²·r) − 4πr·ρ. Here ρ = 1/32.613. For X-rays w is taken as the atomic number, and for neutrons it is the natural element's scattering length in pymatgen's table. At 300 K, in 1/Å²:

| r (Å) | X-rays | neutrons |
| --- | --- | --- |
| 1.20 | −0.46 | −0.46 |
| 1.30 | −0.50 | −0.50 |
| 1.40 | −0.54 | −0.54 |
| 1.50 | −0.58 | −0.58 |
| 1.60 | −0.62 | −0.62 |
| 1.70 | −0.66 | −0.66 |
| 1.80 | −0.69 | −0.69 |
| 1.90 | −0.73 | −0.73 |
| 2.00 | −0.77 | −0.77 |
| 2.10 | −0.81 | −0.81 |
| 2.20 | −0.85 | −0.85 |
| 2.30 | −0.89 | −0.89 |
| 2.40 | −0.88 | −0.88 |
| 2.50 | −0.32 | −0.28 |
| 2.60 | 1.05 | 1.47 |
| 2.70 | 1.51 | 3.00 |
| 2.80 | 1.43 | 3.40 |
| 2.90 | 0.28 | 1.40 |
| 3.00 | −0.80 | −0.52 |
| 3.10 | −1.15 | −1.12 |
| 3.20 | −1.23 | −1.23 |
| 3.30 | −1.27 | −1.27 |
| 3.40 | −1.31 | −1.31 |
| 3.50 | −1.32 | −1.33 |
| 3.60 | −1.14 | −1.24 |
| 3.70 | −0.27 | −0.69 |
| 3.80 | 1.61 | 0.80 |
| 3.90 | 3.59 | 2.85 |
| 4.00 | 4.19 | 3.77 |
| 4.10 | 3.27 | 2.68 |
| 4.20 | 1.77 | 0.86 |
| 4.30 | 0.49 | −0.36 |
| 4.40 | −0.38 | −0.94 |
| 4.50 | −0.87 | −1.15 |
| 4.60 | −0.92 | −0.95 |
| 4.70 | −0.54 | −0.27 |
| 4.80 | −0.06 | 0.54 |
| 4.90 | 0.01 | 0.69 |
| 5.00 | −0.47 | −0.01 |
| 5.10 | −1.04 | −0.87 |
| 5.20 | −1.33 | −1.28 |
| 5.30 | −1.27 | −1.24 |
| 5.40 | −0.88 | −0.91 |
| 5.50 | −0.39 | −0.57 |
| 5.60 | −0.16 | −0.50 |
| 5.70 | −0.34 | −0.74 |
| 5.80 | −0.67 | −1.06 |
| 5.90 | −0.93 | −1.24 |
| 6.00 | −1.02 | −1.10 |
| 6.10 | −0.74 | −0.37 |
| 6.20 | −0.09 | 0.89 |
| 6.30 | 0.36 | 1.71 |
| 6.40 | 0.12 | 1.25 |
| 6.50 | −0.43 | 0.16 |
| 6.60 | −0.48 | −0.37 |
| 6.70 | 0.41 | 0.12 |
| 6.80 | 1.87 | 1.24 |
| 6.90 | 2.74 | 1.94 |
| 7.00 | 2.28 | 1.46 |
| 7.10 | 1.01 | 0.28 |
| 7.20 | −0.13 | −0.70 |
| 7.30 | −0.76 | −1.15 |
| 7.40 | −0.91 | −1.15 |
| 7.50 | −0.68 | −0.81 |
| 7.60 | −0.22 | −0.25 |
| 7.70 | 0.28 | 0.40 |
| 7.80 | 0.73 | 1.04 |
| 7.90 | 1.07 | 1.51 |
| 8.00 | 0.99 | 1.37 |

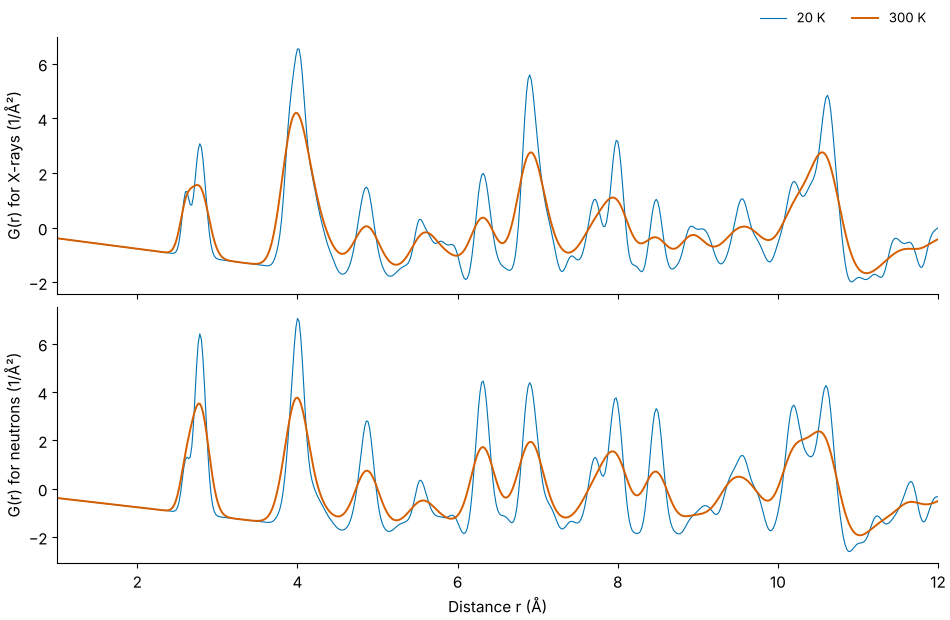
The reduced pair distribution function of F1 at 20 and 300 K, weighted for X-rays and for neutrons. The peaks' widths come from harmonic vibration alone, with no instrument's blur.

#### Kinetic energies and isotopes

An atom's kinetic energy K is half of its share of every mode's energy, and its mean force constant is its mass times its mean square angular frequency. K exceeds the classical 3kT/2 by an amount that, when hot, goes as the force constant over the mass, so among one element's sites the stiffest draws the heavy isotopes most. Modes too soft to count elsewhere are given their classical energy here. For a nominal isotope one unit heavier than the element's mean mass m, whether or not it has one, ln β = (K/kT − 3/2)/(m + 1), to first order in the mass. For the first site below at 300 K that is (40.239/25.852 − 1.5)/(55.84 + 1) = 0.99×10⁻³. Between two phases at equilibrium the difference of their 1000 ln β is the vibrational part of the fractionation, per thousand. In the heaviest elements the nucleus's size matters more.

| Element | Atoms | Nearest neighbour (Å) | K at 20 K (meV) | K at 300 K | K at 600 K | Force constant (N/m) | 1000 ln β at 300 K | At 600 K |
| --- | --- | --- | --- | --- | --- | --- | --- | --- |
| Fe | 1 | 2.799 | 12.546 | 40.239 | 78.292 | 65 | 0.99 | 0.25 |
| Fe | 1 | 2.802 | 12.470 | 40.222 | 78.283 | 65 | 0.98 | 0.25 |
| Fe | 1 | 2.810 | 12.517 | 40.231 | 78.288 | 65 | 0.99 | 0.25 |
| Fe | 1 | 2.798 | 12.491 | 40.228 | 78.286 | 65 | 0.99 | 0.25 |
| Ni | 1 | 2.749 | 12.940 | 40.292 | 78.318 | 71 | 0.98 | 0.25 |
| Ni | 1 | 2.749 | 12.973 | 40.301 | 78.323 | 71 | 0.99 | 0.25 |
| Ni | 1 | 2.737 | 12.977 | 40.303 | 78.324 | 72 | 0.99 | 0.25 |
| Ni | 1 | 2.748 | 13.001 | 40.307 | 78.326 | 72 | 0.99 | 0.25 |
| Zn | 1 | 2.597 | 13.492 | 40.597 | 78.475 | 96 | 1.06 | 0.27 |
| Zn | 1 | 2.596 | 13.490 | 40.597 | 78.474 | 95 | 1.06 | 0.27 |
| Zn | 1 | 2.598 | 13.480 | 40.594 | 78.473 | 95 | 1.06 | 0.27 |
| Zn | 1 | 2.596 | 13.485 | 40.595 | 78.473 | 95 | 1.06 | 0.27 |
| I | 1 | 2.760 | 8.399 | 39.446 | 77.891 | 68 | 0.20 | 0.05 |
| I | 1 | 2.767 | 8.369 | 39.439 | 77.888 | 67 | 0.20 | 0.05 |
| I | 1 | 2.611 | 8.199 | 39.530 | 77.935 | 76 | 0.23 | 0.06 |
| I | 1 | 2.754 | 8.293 | 39.426 | 77.881 | 65 | 0.20 | 0.05 |
| I | 1 | 2.759 | 8.458 | 39.452 | 77.894 | 68 | 0.20 | 0.05 |
| I | 1 | 2.755 | 8.526 | 39.462 | 77.899 | 69 | 0.21 | 0.05 |
| I | 1 | 2.767 | 8.330 | 39.434 | 77.885 | 66 | 0.20 | 0.05 |
| I | 1 | 2.613 | 8.198 | 39.527 | 77.933 | 76 | 0.23 | 0.06 |
| I | 1 | 2.597 | 8.186 | 39.523 | 77.931 | 76 | 0.23 | 0.06 |
| I | 1 | 2.596 | 8.175 | 39.521 | 77.930 | 75 | 0.22 | 0.06 |
| I | 1 | 2.749 | 8.188 | 39.412 | 77.874 | 64 | 0.19 | 0.05 |
| I | 1 | 2.758 | 8.204 | 39.412 | 77.874 | 64 | 0.19 | 0.05 |
| I | 1 | 2.737 | 8.457 | 39.452 | 77.894 | 68 | 0.20 | 0.05 |
| I | 1 | 2.749 | 8.443 | 39.447 | 77.892 | 68 | 0.20 | 0.05 |
| I | 1 | 2.613 | 8.160 | 39.521 | 77.930 | 75 | 0.22 | 0.06 |
| I | 1 | 2.749 | 8.396 | 39.443 | 77.890 | 67 | 0.20 | 0.05 |
| I | 1 | 2.765 | 8.356 | 39.435 | 77.886 | 66 | 0.20 | 0.05 |
| I | 1 | 2.755 | 8.536 | 39.464 | 77.900 | 69 | 0.21 | 0.05 |
| I | 1 | 2.746 | 8.401 | 39.442 | 77.889 | 67 | 0.20 | 0.05 |
| I | 1 | 2.612 | 8.201 | 39.528 | 77.933 | 76 | 0.23 | 0.06 |
| I | 1 | 2.598 | 8.183 | 39.522 | 77.931 | 76 | 0.23 | 0.06 |
| I | 1 | 2.596 | 8.177 | 39.521 | 77.930 | 75 | 0.22 | 0.06 |
| I | 1 | 2.748 | 8.199 | 39.414 | 77.875 | 64 | 0.19 | 0.05 |
| I | 1 | 2.772 | 8.104 | 39.399 | 77.868 | 63 | 0.19 | 0.05 |

### Limits

As a test, six supercells were drawn from the harmonic phonons' own distribution of displacements, with zero-point motion. This is the rms force that the harmonic constants miss in them, as a share of the whole, at the first of 100, 300 and 600 K where it passes 40%. A large share need not shift an element's mean frequency much.

| T (K) | All atoms of F1 | Fe | Ni | Zn | I |
| --- | --- | --- | --- | --- | --- |
| 300 | 32% | 40% | 34% | 29% | 30% |
| 600 | 42% | 40% | 51% | 38% | 40% |

The motion is harmonic, so the peaks are symmetric. These values have no error bar of their own. The potential has no spins, so magnetic order, its heat capacity and its coupling to the lattice are left out. In F1 42% of the rms force at 600 K isn't harmonic, so its values at that temperature and above are rough. For Fe in F1 40% of the rms force isn't harmonic at 300 K, so that element's motion is rough from there. No separate long-range electric term is added to the phonons, so the splitting of longitudinal from transverse optical modes is missing at Γ and rough near it.

## Optical properties of ZnFeNiI6 in polymorph F1

Values are for ordering F1-11 (P1) alone. It stands for 96% of this polymorph's weight at 300 K, which includes any orderings that have no DFT of their own.

#### Set-up

The cell has 36 atoms, and these vectors in Å, which fix the axes x, y and z and all fractional coordinates: a₁ = (8.0261, 0.0000, 0.0000); a₂ = (3.9198, 7.0049, 0.0000); a₃ = (3.0123, -0.6395, 21.3687). The ground state is that of r²SCAN+rVV10 in VASP, at 600 eV on a 3×3×1 mesh, with 352 valence electrons. A Hubbard U − J of 2.2 eV on the d shell of Fe and 2.3 eV on the d shell of Ni is added, as calculated in VASP for this composition, chosen within the range tried to match HSE06's moment, and the structure is kept as it was relaxed, without a U and with the relaxation's own spins. The spins are parallel, as in the relaxation, which need not be the lowest order.

```
       N       E                     dE             d eps       ncg     rms          rms(c)
DAV:   1     0.655884089758E+04    0.65588E+04   -0.13841E+05  5850   0.259E+03
DAV:   2     0.115995949070E+04   -0.53989E+04   -0.51323E+04  6150   0.103E+03
DAV:   3    -0.416480120274E+03   -0.15764E+04   -0.14519E+04  8685   0.678E+02
DAV:   4    -0.744428642941E+03   -0.32795E+03   -0.30354E+03  8835   0.414E+02
DAV:   5    -0.807506924370E+03   -0.63078E+02   -0.60603E+02  8970   0.208E+02
DAV:   6    -0.822981231842E+03   -0.15474E+02   -0.15042E+02  9000   0.890E+01    0.592E+01
DAV:   7    -0.728539678983E+03    0.94442E+02   -0.31937E+02  7830   0.263E+02    0.383E+01
DAV:   8    -0.729944073303E+03   -0.14044E+01   -0.58947E+01  8550   0.174E+02    0.237E+01
DAV:   9    -0.732042535786E+03   -0.20985E+01   -0.16469E+01  8940   0.528E+01    0.188E+01
DAV:  10    -0.733414748204E+03   -0.13722E+01   -0.87150E+00  8205   0.465E+01    0.206E+01
DAV:  11    -0.733987989291E+03   -0.57324E+00   -0.46775E+00  8280   0.534E+01    0.129E+01
DAV:  12    -0.735024971863E+03   -0.10370E+01   -0.31210E+00  8955   0.287E+01    0.807E+00
DAV:  13    -0.735860541982E+03   -0.83557E+00   -0.11768E+00  8730   0.162E+01    0.473E+00
DAV:  14    -0.736130156328E+03   -0.26961E+00   -0.55573E-01  9000   0.102E+01    0.227E+00
DAV:  15    -0.736215498652E+03   -0.85342E-01   -0.20645E-01  8610   0.867E+00    0.113E+00
DAV:  16    -0.736232067240E+03   -0.16569E-01   -0.74178E-02  9000   0.313E+00    0.900E-01
DAV:  17    -0.736238428883E+03   -0.63616E-02   -0.22151E-02  8790   0.278E+00    0.654E-01
DAV:  18    -0.736242933293E+03   -0.45044E-02   -0.13071E-02  9000   0.226E+00    0.367E-01
DAV:  19    -0.736244874360E+03   -0.19411E-02   -0.72560E-03  8550   0.117E+00    0.252E-01
DAV:  20    -0.736246181665E+03   -0.13073E-02   -0.35903E-03  8850   0.811E-01    0.205E-01
DAV:  21    -0.736247688220E+03   -0.15066E-02   -0.27927E-03  8325   0.872E-01    0.177E-01
DAV:  22    -0.736248747407E+03   -0.10592E-02   -0.23179E-03  8550   0.712E-01    0.156E-01
DAV:  23    -0.736249956299E+03   -0.12089E-02   -0.19158E-03  8100   0.680E-01    0.147E-01
DAV:  24    -0.736250767392E+03   -0.81109E-03   -0.15600E-03  8550   0.415E-01    0.138E-01
DAV:  25    -0.736251501751E+03   -0.73436E-03   -0.94966E-04  8190   0.406E-01    0.129E-01
DAV:  26    -0.736253443313E+03   -0.19416E-02   -0.43076E-03  8145   0.112E+00    0.126E-01
DAV:  27    -0.736254721322E+03   -0.12780E-02   -0.37216E-03  8505   0.645E-01    0.116E-01
DAV:  28    -0.736255587791E+03   -0.86647E-03   -0.16932E-03  7860   0.519E-01    0.107E-01
DAV:  29    -0.736256837148E+03   -0.12494E-02   -0.34395E-03  8265   0.832E-01    0.996E-02
DAV:  30    -0.736258301484E+03   -0.14643E-02   -0.60361E-03  8175   0.117E+00    0.906E-02
DAV:  31    -0.736259466596E+03   -0.11651E-02   -0.47677E-03  8400   0.803E-01    0.782E-02
DAV:  32    -0.736260454684E+03   -0.98809E-03   -0.93215E-03  8100   0.140E+00    0.847E-02
DAV:  33    -0.736261186079E+03   -0.73139E-03   -0.37735E-03  8400   0.297E-01    0.845E-02
DAV:  34    -0.736261215027E+03   -0.28949E-04   -0.49961E-04  7185   0.119E-01    0.875E-02
DAV:  35    -0.736260683906E+03    0.53112E-03   -0.61389E-04  7260   0.507E-01    0.862E-02
DAV:  36    -0.736260601620E+03    0.82286E-04   -0.31956E-04  6915   0.142E-01    0.755E-02
DAV:  37    -0.736260734665E+03   -0.13304E-03   -0.61130E-05  4980   0.125E-01    0.704E-02
DAV:  38    -0.736261167581E+03   -0.43292E-03   -0.84844E-04  7725   0.469E-01    0.143E-01
DAV:  39    -0.736262043986E+03   -0.87641E-03   -0.39275E-03  7980   0.105E+00    0.156E-01
DAV:  40    -0.736262538844E+03   -0.49486E-03   -0.23953E-03  8145   0.404E-01    0.142E-01
DAV:  41    -0.736262682534E+03   -0.14369E-03   -0.38962E-04  6615   0.172E-01    0.149E-01
DAV:  42    -0.736262962434E+03   -0.27990E-03   -0.58913E-04  6765   0.330E-01    0.145E-01
DAV:  43    -0.736263319182E+03   -0.35675E-03   -0.49044E-03  8130   0.118E+00    0.199E-01
DAV:  44    -0.736263668538E+03   -0.34936E-03   -0.18881E-03  8055   0.171E-01    0.159E-01
DAV:  45    -0.736263796865E+03   -0.12833E-03   -0.35826E-04  6330   0.228E-01    0.161E-01
DAV:  46    -0.736263889110E+03   -0.92245E-04   -0.29284E-04  6180   0.182E-01    0.159E-01
DAV:  47    -0.736263950402E+03   -0.61291E-04   -0.19550E-04  5850   0.133E-01    0.156E-01
DAV:  48    -0.736264103915E+03   -0.15351E-03   -0.50258E-04  6855   0.322E-01    0.150E-01
DAV:  49    -0.736264332337E+03   -0.22842E-03   -0.10591E-03  8130   0.502E-01    0.118E-01
DAV:  50    -0.736264384876E+03   -0.52539E-04   -0.25395E-03  8175   0.807E-01    0.109E-01
DAV:  51    -0.736264185969E+03    0.19891E-03   -0.24050E-03  7995   0.929E-01    0.691E-02
DAV:  52    -0.736264411703E+03   -0.22573E-03   -0.35389E-04  7035   0.271E-01    0.600E-02
DAV:  53    -0.736264487438E+03   -0.75735E-04   -0.92238E-05  5280   0.108E-01    0.486E-02
DAV:  54    -0.736264488905E+03   -0.14674E-05   -0.30405E-05  4515   0.546E-02
   1 F= -.73626449E+03 E0= -.73626449E+03  d E =-.101062E-33  mag=    24.0000
```

Its density was then held while many empty bands were found on other meshes. ε₂ is the sum of the squared dipoles of all the vertical transitions at each energy, broadened by Gaussians of 0.1 eV, since tetrahedra need too much memory in so large a cell. This treats electrons and holes as independent, so it has no excitons, no local fields and no transitions that need a phonon. These are the optical run's main settings.

```
ENCUT = 600
NBANDS = 520
ISMEAR = 0
SIGMA = 0.1
ISPIN = 2
LDAU = True
LDAUL = 2 2 -1 -1
LDAUU = 2.2 2.3 0.0 0.0
METAGGA = R2SCAN
LUSE_VDW = True
BPARAM = 11.95
CPARAM = 0.0093
ICHARG = 11
LOPTICS = True
OMEGAMAX = 120
NEDOS = 12001
CSHIFT = 1e-06
```

#### Convergence

On the 2×2×1 mesh VASP's real part begins with the static tensor:

```
  frequency dependent      REAL DIELECTRIC FUNCTION (independent particle, no local field effects) density-density
     E(ev)        X           Y           Z
    0.000000    5.575445    5.685829    4.873465
```

On the 3×3×1 mesh VASP's real part begins with the static tensor:

```
  frequency dependent      REAL DIELECTRIC FUNCTION (independent particle, no local field effects) density-density
     E(ev)        X           Y           Z
    0.000000    5.352566    5.404854    4.860276
```

| Mesh | Distinct points | Bands | Complete to (eV) | Least direct gap (eV) | ε₁(0) along x | Along y | Along z | Mean |
| --- | --- | --- | --- | --- | --- | --- | --- | --- |
| 2×2×1 | 4 | 540 | 23.67 | 1.808 | 5.575 | 5.685 | 4.873 | 5.378 |
| 3×3×1 | 5 | 540 | 23.7 | 1.874 | 5.352 | 5.404 | 4.860 | 5.205 |

A run is complete up to its top band's lowest level, measured from the valence top. VASP rounds the number of bands up to suit its processors, so two meshes can have unlike numbers. The finer mesh is the one used from here on. As a check, the static limit was also summed directly from the dipoles at the mesh's points, as ε = 1 + (8π e²/V) Σ w r²/ΔE, where r² is the squared dipole as a mean over x, y and z, with e² = 14.400 eV Å, V = 1201.40 Å³ and w each point's weight with its spins. That gives 5.205, against 5.206 from VASP. Up to 21 eV, where both runs are complete, this sum is 5.351 on the coarser mesh and 5.178 on the finer. The table shows how this sum and the oscillator strengths build up with the transitions' energy.

| Up to (eV) | ε₁(0) so far | Electrons' worth of strength |
| --- | --- | --- |
| 2 | 1.013 | 0.04 |
| 3 | 1.249 | 1.41 |
| 4 | 1.585 | 5.07 |
| 5 | 2.030 | 13.03 |
| 6 | 2.693 | 30.78 |
| 7 | 3.348 | 54.88 |
| 8 | 3.948 | 84.21 |
| 9 | 4.367 | 110.41 |
| 10 | 4.673 | 134.28 |
| 12 | 4.942 | 161.82 |
| 14 | 5.051 | 177.68 |
| 16 | 5.115 | 189.90 |
| 18 | 5.148 | 198.20 |
| 20 | 5.170 | 205.10 |
| 22 | 5.184 | 210.40 |
| 24 | 5.193 | 214.57 |
| 26 | 5.198 | 217.52 |
| 28 | 5.201 | 218.89 |
| 30 | 5.201 | 219.48 |
| all | 5.205 | 231.06 |

A complete set of bands would give about the cell's 352 electrons, so 121 are missing, all in transitions above 23.7 eV. One electron's strength at the energy ΔE adds (4π e² ħ²/mV)/ΔE² = 1.15 eV²/ΔE² to the static permittivity. So the permittivity here is too low, by at most 121 × 1.15/23.7² = 0.25, and by less as far as those transitions lie higher.

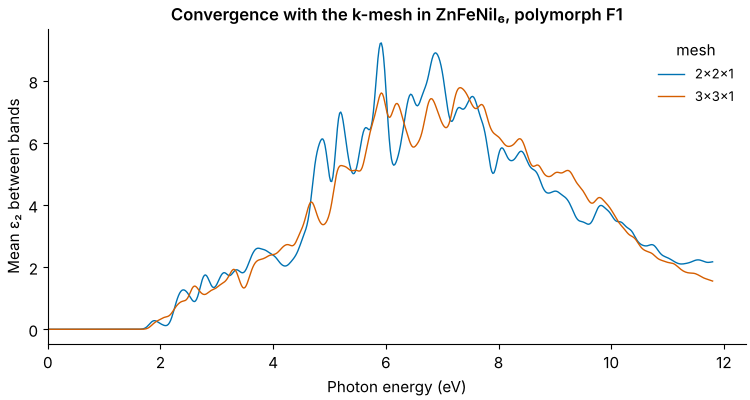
The mean ε₂ of transitions between bands on each k-mesh, as calculated, with no shift and no further smoothing.

#### The gap

The band edges were sought on the finer mesh and in a further run at the held density, at Γ and at the points where the band edges lay without a U. These are VASP's levels in eV round the gap, where the edges and the least direct gap lie.

```
 spin component 1
 k-point     4 :       0.0000    0.0000    0.0000
  band No.  band energies     occupation
    187       2.7556      1.00000
    188       2.7777      1.00000
    189       6.0149      0.00000
    190       6.0736      0.00000
 spin component 2
 k-point     3 :       0.5000    0.0000    0.0000
  band No.  band energies     occupation
    163       2.6944      1.00000
    164       2.7110      1.00000
    165       4.5187      0.00000
    166       4.5636      0.00000
```

So r²SCAN+rVV10+U has the valence top at Γ, spin 1 and the conduction bottom at (0.5, 0, 0), spin 2, and its gap is 4.5187 − 2.7777 = 1.741 eV. The least direct gap is 1.808 eV, at (0.5, 0, 0), spin 2.

A semilocal functional tends to make gaps too narrow, so the levels were calculated again in the hybrid HSE06, with no U. A gap needs fewer k-points than a spectrum does. It was run at 500 eV on a 2×2×1 mesh, with the points where the band edges lay without a U added at no weight where the mesh lacks them. r²SCAN+U was run first with the same settings and no rVV10, to give the starting orbitals and a gap to compare with.

```
 spin component 1
 k-point     1 :       0.0000    0.0000    0.0000
  band No.  band energies     occupation
    187       2.7564      1.00000
    188       2.8010      1.00000
    189       6.0523      0.00000
    190       6.1028      0.00000
 k-point     2 :       0.5000    0.0000    0.0000
  band No.  band energies     occupation
    187       2.7146      1.00000
    188       2.7244      1.00000
    189       6.7270      0.00000
    190       6.7301      0.00000
 k-point     3 :       0.0000    0.5000    0.0000
  band No.  band energies     occupation
    187       2.6746      1.00000
    188       2.7044      1.00000
    189       6.7216      0.00000
    190       6.7251      0.00000
 k-point     4 :       0.5000    0.5000    0.0000
  band No.  band energies     occupation
    187       2.6075      1.00000
    188       2.6480      1.00000
    189       6.4887      0.00000
    190       6.4959      0.00000
 spin component 2
 k-point     1 :       0.0000    0.0000    0.0000
  band No.  band energies     occupation
    163       2.6016      1.00000
    164       2.7247      1.00000
    165       4.6920      0.00000
    166       4.6988      0.00000
 k-point     2 :       0.5000    0.0000    0.0000
  band No.  band energies     occupation
    163       2.5187      1.00000
    164       2.5633      1.00000
    165       4.5630      0.00000
    166       4.6399      0.00000
 k-point     3 :       0.0000    0.5000    0.0000
  band No.  band energies     occupation
    163       2.6597      1.00000
    164       2.6955      1.00000
    165       4.5853      0.00000
    166       4.6038      0.00000
 k-point     4 :       0.5000    0.5000    0.0000
  band No.  band energies     occupation
    163       2.6616      1.00000
    164       2.6789      1.00000
    165       4.5800      0.00000
    166       4.6152      0.00000
```

Its gap is 4.5630 − 2.8010 = 1.762 eV, and its least direct gap among these few points 1.890 eV. The hybrid then took these settings and cycles.

```
ENCUT = 500
NBANDS = 210
ISPIN = 2
GGA = PE
LHFCALC = True
HFSCREEN = 0.20787
PRECFOCK = Fast
```

```
       N       E                     dE             d eps       ncg     rms          rms(c)
DAV:   1    -0.145577904160E+03   -0.14558E+03   -0.51277E+00  6240   0.242E+01    0.151E+00
DAV:   2    -0.145653175741E+03   -0.75272E-01   -0.92651E-01  6510   0.105E+01    0.976E-01
DAV:   3    -0.145665592354E+03   -0.12417E-01   -0.16941E-01  6405   0.421E+00    0.731E-01
DAV:   4    -0.145668146777E+03   -0.25544E-02   -0.53516E-02  6300   0.287E+00    0.540E-01
DAV:   5    -0.145668203646E+03   -0.56868E-04   -0.17012E-02  4905   0.168E+00    0.424E-01
DAV:   6    -0.145668282286E+03   -0.78640E-04   -0.70636E-03  4020   0.716E-01    0.343E-01
DAV:   7    -0.145668233369E+03    0.48917E-04   -0.30028E-03  3585   0.730E-01
   1 F= -.14566823E+03 E0= -.14566823E+03  d E =-.172149E-62  mag=    24.0000
```

These are its levels at every point that was run.

```
 spin component 1
 k-point     1 :       0.0000    0.0000    0.0000
  band No.  band energies     occupation
    187       2.3909      1.00000
    188       2.4445      1.00000
    189       6.2140      0.00000
    190       6.3025      0.00000
 k-point     2 :       0.5000    0.0000    0.0000
  band No.  band energies     occupation
    187       2.3606      1.00000
    188       2.3708      1.00000
    189       6.9860      0.00000
    190       6.9892      0.00000
 k-point     3 :       0.0000    0.5000    0.0000
  band No.  band energies     occupation
    187       2.3197      1.00000
    188       2.3525      1.00000
    189       6.9794      0.00000
    190       6.9839      0.00000
 k-point     4 :       0.5000    0.5000    0.0000
  band No.  band energies     occupation
    187       2.2533      1.00000
    188       2.2934      1.00000
    189       6.7287      0.00000
    190       6.7375      0.00000
 spin component 2
 k-point     1 :       0.0000    0.0000    0.0000
  band No.  band energies     occupation
    163       2.1956      1.00000
    164       2.3361      1.00000
    165       4.9359      0.00000
    166       4.9646      0.00000
 k-point     2 :       0.5000    0.0000    0.0000
  band No.  band energies     occupation
    163       1.8978      1.00000
    164       1.9117      1.00000
    165       4.7549      0.00000
    166       4.8393      0.00000
 k-point     3 :       0.0000    0.5000    0.0000
  band No.  band energies     occupation
    163       1.9588      1.00000
    164       2.0250      1.00000
    165       4.7810      0.00000
    166       4.8027      0.00000
 k-point     4 :       0.5000    0.5000    0.0000
  band No.  band energies     occupation
    163       2.1029      1.00000
    164       2.1116      1.00000
    165       4.7757      0.00000
    166       4.8093      0.00000
```

The valence top lies at Γ in spin 1 and the conduction bottom at (0.5, 0, 0) in spin 2, so the gap is 4.7549 − 2.4445 = 2.310 eV. Among these points the least direct gap is 2.600 eV, at Γ. At the same settings the hybrid thus changes the gap by +0.548 eV. Those settings, with no rVV10, a lower cutoff and fewer points, take the gap from r²SCAN+rVV10+U's 1.741 to 1.762 eV, which no error bar here covers. Against the gap of the spectrum's own bands, HSE06's lies 2.3104 − 1.7410 = 0.5694 eV higher. Moving all their empty levels up by that puts their least direct gap at 1.808 + 0.569 = 2.38 eV.

These are the gaps within each spin, from the levels of those two runs.

| Spin | r²SCAN+U (eV) | HSE06 (eV) | Change |
| --- | --- | --- | --- |
| 1 | 3.251 | 3.770 | +0.519 |
| 2 | 1.838 | 2.418 | +0.580 |

For an error bar both were run again on a 1×1×1 mesh. First r²SCAN+U, then HSE06:

```
 spin component 1
 k-point     1 :       0.0000    0.0000    0.0000
  band No.  band energies     occupation
    187       2.8242      1.00000
    188       2.8885      1.00000
    189       6.0669      0.00000
    190       6.1760      0.00000
 spin component 2
 k-point     3 :       0.5000    0.0000    0.0000
  band No.  band energies     occupation
    163       2.8005      1.00000
    164       2.8128      1.00000
    165       4.5574      0.00000
    166       4.6073      0.00000
```

```
 spin component 1
 k-point     1 :       0.0000    0.0000    0.0000
  band No.  band energies     occupation
    187       2.3738      1.00000
    188       2.4391      1.00000
    189       6.2882      0.00000
    190       6.4398      0.00000
 spin component 2
 k-point     2 :       0.5000    0.5000    0.0000
  band No.  band energies     occupation
    163       2.0938      1.00000
    164       2.1877      1.00000
    165       4.7391      0.00000
    166       4.8477      0.00000
```

Here the gaps are 4.5574 − 2.8885 = 1.669 eV and 4.7391 − 2.4391 = 2.300 eV, so the hybrid's change is +0.631 eV. HSE06's gaps on the two meshes differ by |2.3104 − 2.3000| = 0.0104 eV.

Heavy atoms' orbitals make up part of the band edges, so r²SCAN+U was also run with spinors and spin–orbit coupling, self-consistently on a 2×2×1 mesh with the points where the band edges lay without a U added, and with the spins along z. Without the coupling it gave edges that are already printed above. These are the edges with it, where each level holds one electron.

```
 k-point     1 :       0.0000    0.0000    0.0000
  band No.  band energies     occupation
    349       2.9611      1.00000
    350       2.9641      1.00000
    351       3.0040      1.00000
    352       3.0684      1.00000
    353       4.6881      0.00000
    354       4.7047      0.00000
    355       4.7183      0.00000
    356       4.7437      0.00000
 k-point     4 :       0.5000    0.5000    0.0000
  band No.  band energies     occupation
    349       2.7162      1.00000
    350       2.7333      1.00000
    351       2.7594      1.00000
    352       2.8184      1.00000
    353       4.5167      0.00000
    354       4.5507      0.00000
    355       4.6561      0.00000
    356       4.7066      0.00000
```

The gap goes from 4.5630 − 2.8010 = 1.762 eV to 4.5167 − 3.0684 = 1.448 eV, a change of -0.314 eV. Added to HSE06's gap, that gives 2.00 eV. The spectrum below leaves the coupling out.

#### Which transitions are allowed

A transition's oscillator strength along an axis is f = ΔE |r|² / (ħ²/2m), with r the dipole between its two states, read from VASP's file WAVEDER. It is added up over degenerate levels, for one spin. ħ²/2m is 3.810 eV Å². Here and below, physical constants are CODATA's. V1 is the highest filled band and C1 the lowest empty one. Here a transition counts as allowed if f reaches 0.05 along some axis, as forbidden if it stays under 0.001, and as weak in between. These are the lowest at the points of the further run, among those from at most the 11 highest filled bands to at most the 7 lowest empty ones, with r²SCAN+rVV10+U's own energies.

At (0.333, 0, 0):

| ΔE (eV) | Spin | From | To | r² along x, y, z (Å²) | f along x | f along y | f along z | Kind |
| --- | --- | --- | --- | --- | --- | --- | --- | --- |
| 1.874 | 2 | V1 (Fe d 79% and I p 19%) | C1 (Ni d 79% and Fe d 11%) | 0.0120, 0.1268, 0.0113 | 0.0059 | 0.0624 | 0.0056 | allowed |
| 1.890 | 2 | V2 (Fe d 81% and I p 17%) | C1 (Ni d 79% and Fe d 11%) | 0.0808, 0.0187, 0.0188 | 0.0401 | 0.0093 | 0.0094 | weak |
| 1.908 | 2 | V1 (Fe d 79% and I p 19%) | C2 (Ni d 76% and Fe d 13%) | 0.0021, 0.2963, 0.0121 | 0.0010 | 0.1484 | 0.0060 | allowed |
| 1.918 | 2 | V1 (Fe d 79% and I p 19%) | C3 (Ni d 76% and Fe d 14%) | 0.0076, 0.0010, 0.0026 | 0.0039 | 0.0005 | 0.0013 | weak |
| 1.923 | 2 | V2 (Fe d 81% and I p 17%) | C2 (Ni d 76% and Fe d 13%) | 0.0159, 0.0232, 0.0036 | 0.0080 | 0.0117 | 0.0018 | weak |
| 1.933 | 2 | V2 (Fe d 81% and I p 17%) | C3 (Ni d 76% and Fe d 14%) | 0.1157, 0.0744, 0.0065 | 0.0587 | 0.0377 | 0.0033 | allowed |
| 1.942 | 2 | V3 (Fe d 87% and I p 11%) | C1 (Ni d 79% and Fe d 11%) | 0.0028, 0.0413, 0.0052 | 0.0014 | 0.0210 | 0.0026 | weak |
| 1.945 | 2 | V1 (Fe d 79% and I p 19%) | C4 (Ni d 72% and Fe d 18%) | 0.0002, 0.0137, 0.0006 | 0.0001 | 0.0070 | 0.0003 | weak |
| 1.961 | 2 | V2 (Fe d 81% and I p 17%) | C4 (Ni d 72% and Fe d 18%) | 0.0113, 0.0114, 0.0021 | 0.0058 | 0.0059 | 0.0011 | weak |
| 1.970 | 2 | V4 (Fe d 87% and I p 10%) | C1 (Ni d 79% and Fe d 11%) | 0.0407, 0.0212, 0.0055 | 0.0211 | 0.0109 | 0.0028 | weak |
| 1.975 | 2 | V3 (Fe d 87% and I p 11%) | C2 (Ni d 76% and Fe d 13%) | 0.0005, 0.0198, 0.0020 | 0.0003 | 0.0103 | 0.0010 | weak |
| 1.985 | 2 | V3 (Fe d 87% and I p 11%) | C3 (Ni d 76% and Fe d 14%) | 0.0027, 0.0221, 0.0039 | 0.0014 | 0.0115 | 0.0020 | weak |

At (0.5, 0.5, 0):

| ΔE (eV) | Spin | From | To | r² along x, y, z (Å²) | f along x | f along y | f along z | Kind |
| --- | --- | --- | --- | --- | --- | --- | --- | --- |
| 1.914 | 2 | V1 (Fe d 80% and I p 18%) | C1 (Ni d 87%) | 0.0026, 0.0264, 0.0234 | 0.0013 | 0.0133 | 0.0118 | weak |
| 1.938 | 2 | V1 (Fe d 80% and I p 18%) | C2 (Ni d 86%) | 0.0047, 0.0001, 0.0069 | 0.0024 | 0.0001 | 0.0035 | weak |
| 1.985 | 2 | V2 (Fe d 92%) | C1 (Ni d 87%) | 0.0066, 0.0062, 0.0179 | 0.0034 | 0.0032 | 0.0093 | weak |
| 1.987 | 2 | V1 (Fe d 80% and I p 18%) | C3 (Ni d 85% and I p 10%) | 0.0024, 0.0178, 0.0025 | 0.0012 | 0.0093 | 0.0013 | weak |
| 2.009 | 2 | V2 (Fe d 92%) | C2 (Ni d 86%) | 0.0222, 0.0125, 0.0143 | 0.0117 | 0.0066 | 0.0076 | weak |
| 2.037 | 2 | V1 (Fe d 80% and I p 18%) | C4 (Ni d 84% and I p 11%) | 0.0147, 0.0441, 0.0325 | 0.0079 | 0.0236 | 0.0174 | weak |
| 2.058 | 2 | V2 (Fe d 92%) | C3 (Ni d 85% and I p 10%) | 0.0153, 0.0164, 0.0170 | 0.0083 | 0.0089 | 0.0092 | weak |
| 2.062 | 2 | V3 (I p 95%) | C1 (Ni d 87%) | 0.0007, 0.0014, 0.0000 | 0.0004 | 0.0007 | 0.0000 | forbidden |
| 2.067 | 2 | V4 (I p 95%) | C1 (Ni d 87%) | 0.0001, 0.0005, 0.0003 | 0.0000 | 0.0003 | 0.0001 | forbidden |
| 2.085 | 2 | V3 (I p 95%) | C2 (Ni d 86%) | 0.0013, 0.0044, 0.0001 | 0.0007 | 0.0024 | 0.0001 | weak |
| 2.091 | 2 | V4 (I p 95%) | C2 (Ni d 86%) | 0.0010, 0.0013, 0.0000 | 0.0006 | 0.0007 | 0.0000 | forbidden |
| 2.092 | 2 | V5 (Fe d 85%) | C1 (Ni d 87%) | 0.0053, 0.0010, 0.0018 | 0.0029 | 0.0006 | 0.0010 | weak |

At (0.5, 0, 0):

| ΔE (eV) | Spin | From | To | r² along x, y, z (Å²) | f along x | f along y | f along z | Kind |
| --- | --- | --- | --- | --- | --- | --- | --- | --- |
| 1.808 | 2 | V1 (Fe d 84% and I p 14%) | C1 (Ni d 83%) | 0.0025, 0.0058, 0.0024 | 0.0012 | 0.0027 | 0.0011 | weak |
| 1.824 | 2 | V2 (Fe d 85% and I p 14%) | C1 (Ni d 83%) | 0.0231, 0.0606, 0.0453 | 0.0111 | 0.0290 | 0.0217 | weak |
| 1.841 | 2 | V3 (Fe d 86% and I p 13%) | C1 (Ni d 83%) | 0.0079, 0.0149, 0.0002 | 0.0038 | 0.0072 | 0.0001 | weak |
| 1.853 | 2 | V1 (Fe d 84% and I p 14%) | C2 (Ni d 79% and Fe d 11%) | 0.0081, 0.1686, 0.0015 | 0.0039 | 0.0820 | 0.0007 | allowed |
| 1.865 | 2 | V4 (Fe d 86% and I p 13%) | C1 (Ni d 83%) | 0.0916, 0.0827, 0.0089 | 0.0449 | 0.0405 | 0.0043 | weak |
| 1.869 | 2 | V2 (Fe d 85% and I p 14%) | C2 (Ni d 79% and Fe d 11%) | 0.0025, 0.0390, 0.0028 | 0.0012 | 0.0192 | 0.0014 | weak |
| 1.870 | 2 | V1 (Fe d 84% and I p 14%) | C3 (Ni d 79% and Fe d 11%) | 0.0276, 0.0353, 0.0281 | 0.0135 | 0.0173 | 0.0138 | weak |
| 1.886 | 2 | V2 (Fe d 85% and I p 14%) | C3 (Ni d 79% and Fe d 11%) | 0.0039, 0.0001, 0.0000 | 0.0019 | 0.0001 | 0.0000 | weak |
| 1.886 | 2 | V3 (Fe d 86% and I p 13%) | C2 (Ni d 79% and Fe d 11%) | 0.0435, 0.0032, 0.0079 | 0.0215 | 0.0016 | 0.0039 | weak |
| 1.891 | 2 | V1 (Fe d 84% and I p 14%) | C4 (Ni d 75% and Fe d 14%) | 0.0069, 0.0168, 0.0000 | 0.0034 | 0.0083 | 0.0000 | weak |
| 1.903 | 2 | V3 (Fe d 86% and I p 13%) | C3 (Ni d 79% and Fe d 11%) | 0.0640, 0.0803, 0.0024 | 0.0320 | 0.0401 | 0.0012 | weak |
| 1.908 | 2 | V2 (Fe d 85% and I p 14%) | C4 (Ni d 75% and Fe d 14%) | 0.0042, 0.1424, 0.0011 | 0.0021 | 0.0713 | 0.0006 | allowed |

At Γ:

| ΔE (eV) | Spin | From | To | r² along x, y, z (Å²) | f along x | f along y | f along z | Kind |
| --- | --- | --- | --- | --- | --- | --- | --- | --- |
| 1.966 | 2 | V1 (I p 94%) | C1 (Ni d 61% and Fe d 32%) | 0.0001, 0.0001, 0.0002 | 0.0001 | 0.0000 | 0.0001 | forbidden |
| 2.007 | 2 | V1 (I p 94%) | C2 (Ni d 60% and Fe d 32%) | 0.0006, 0.0000, 0.0015 | 0.0003 | 0.0000 | 0.0008 | forbidden |
| 2.038 | 2 | V1 (I p 94%) | C3 (Ni d 52% and Fe d 37%) | 0.0173, 0.0005, 0.0115 | 0.0093 | 0.0002 | 0.0062 | weak |
| 2.059 | 2 | V1 (I p 94%) | C4 (Ni d 51% and Fe d 38%) | 0.0000, 0.0016, 0.0001 | 0.0000 | 0.0009 | 0.0001 | forbidden |
| 2.088 | 2 | V2 (I p 97%) | C1 (Ni d 61% and Fe d 32%) | 0.0000, 0.0000, 0.0000 | 0.0000 | 0.0000 | 0.0000 | forbidden |
| 2.129 | 2 | V2 (I p 97%) | C2 (Ni d 60% and Fe d 32%) | 0.0000, 0.0000, 0.0000 | 0.0000 | 0.0000 | 0.0000 | forbidden |
| 2.160 | 2 | V2 (I p 97%) | C3 (Ni d 52% and Fe d 37%) | 0.0017, 0.0000, 0.0001 | 0.0009 | 0.0000 | 0.0001 | forbidden |
| 2.173 | 2 | V1 (I p 94%) | C5 (Ni d 65%, Fe d 21% and I p 12%) | 0.0001, 0.0025, 0.0000 | 0.0000 | 0.0014 | 0.0000 | weak |
| 2.180 | 2 | V1 (I p 94%) | C6 (Ni d 61%, Fe d 25% and I p 12%) | 0.0011, 0.0025, 0.0031 | 0.0006 | 0.0014 | 0.0018 | weak |
| 2.180 | 2 | V2 (I p 97%) | C4 (Ni d 51% and Fe d 38%) | 0.0032, 0.0001, 0.0004 | 0.0018 | 0.0001 | 0.0002 | weak |
| 2.201 | 2 | V3+4 (Fe d 86%) | C1 (Ni d 61% and Fe d 32%) | 0.0002, 0.0004, 0.0000 | 0.0001 | 0.0002 | 0.0000 | forbidden |
| 2.211 | 2 | V1 (I p 94%) | C7 (Ni d 70%, I p 15% and Fe d 13%) | 0.0027, 0.0047, 0.0003 | 0.0016 | 0.0027 | 0.0002 | weak |

The lowest transition, at (0.5, 0, 0), goes from Fe d 84% and I p 14% to Ni d 83%. It is weak, with f = 0.003 along y. The lowest allowed one at the points listed lies 0.045 eV higher, at (0.5, 0, 0).

#### The spectrum

These are rows of VASP's imaginary part, every 0.1 eV and then every 0.5, on the 3×3×1 mesh, from just under the gap, before any shift.

```
  frequency dependent IMAGINARY DIELECTRIC FUNCTION (independent particle, no local field effects) density-density
     E(ev)      X         Y         Z
    1.600000    0.000017    0.000059    0.000007
    1.700000    0.002121    0.006709    0.000791
    1.800000    0.045181    0.122115    0.014215
    1.900000    0.212247    0.402976    0.057807
    2.000000    0.410885    0.431531    0.133327
    2.100000    0.514871    0.452096    0.225755
    2.200000    0.716069    0.636146    0.242078
    2.300000    0.904086    1.136925    0.282016
    2.400000    1.094046    1.277991    0.342235
    2.500000    1.367823    1.474424    0.404240
    2.600000    1.734198    1.902689    0.510858
    2.700000    1.522100    1.445540    0.640303
    2.800000    1.214520    1.314580    0.881552
    2.900000    1.476136    1.305324    0.995721
    3.000000    1.491349    1.662576    0.903395
    3.100000    1.494162    2.025733    0.927115
    3.200000    1.713363    2.248094    1.067069
    3.300000    2.084989    2.545439    1.152760
    3.400000    1.755152    1.895769    1.102827
    3.500000    1.522745    1.391108    1.129986
    3.600000    2.092111    1.855095    1.501304
    3.700000    2.395273    2.341574    1.763690
    3.800000    2.440409    2.727432    1.634306
    3.900000    2.476050    2.870849    1.749211
    4.000000    2.464239    2.810486    1.929109
    4.100000    2.476552    2.761834    2.301289
    4.200000    2.649389    2.901470    2.464760
    4.300000    2.704712    3.033039    2.392994
    4.400000    3.131432    2.969567    2.317219
    4.500000    3.799713    3.291785    2.502201
    4.600000    4.303040    4.544243    2.610433
    4.700000    3.928105    5.455830    2.772674
    4.800000    3.440946    4.181573    3.016797
    4.900000    3.440643    3.544949    3.054468
    5.000000    3.945396    4.051907    3.308133
    5.100000    5.258639    5.426110    3.635210
    5.200000    6.048884    5.546543    4.114559
    5.300000    6.124647    5.029037    4.555953
    5.400000    5.946615    5.377163    4.083934
    5.500000    5.767674    5.316103    4.233689
    5.600000    6.004003    5.094327    4.820361
    5.700000    7.341431    6.706536    4.447329
    5.800000    8.063079    8.320351    4.200573
    5.900000    9.032942    9.022443    4.713827
    6.000000    8.704731    8.012509    4.745771
    6.100000    7.979612    6.928996    5.864075
    6.200000    7.724954    7.226366    6.874325
    6.300000    6.856016    6.765773    6.729599
    6.400000    5.743158    6.161200    6.624921
    6.500000    5.479591    6.037039    6.140099
    6.600000    5.810626    5.949819    6.553141
    6.700000    6.473368    6.179005    7.884801
    6.800000    6.870662    6.564368    8.883148
    6.900000    6.482747    6.578214    8.276023
    7.000000    6.420751    6.505611    7.060094
    7.100000    6.586959    6.461388    6.599685
    7.200000    7.119246    6.728803    7.792878
    7.300000    7.679618    7.129271    8.488644
    7.400000    6.930211    7.168968    9.042568
    7.500000    6.398464    6.738533    8.869515
    7.600000    6.658545    7.094070    7.542312
    7.700000    7.022125    7.867864    6.832087
    7.800000    6.537495    6.841566    7.099854
    7.900000    6.116432    5.973415    6.964955
    8.000000    5.933394    5.852030    6.742611
    8.100000    5.578668    5.956052    6.356004
    8.200000    5.702644    6.034944    5.944769
    8.300000    5.847142    5.767406    6.456727
    8.400000    5.659511    5.491692    7.235571
    8.500000    5.267407    5.158175    6.685765
    8.600000    5.302574    4.922454    5.592025
    8.700000    5.484211    5.100832    5.240508
    8.800000    5.135441    4.957915    5.008964
    8.900000    4.938156    4.798809    5.055212
    9.000000    4.963182    5.002016    5.137230
    9.100000    4.819530    5.204787    5.093656
    9.200000    4.799017    5.277697    5.198595
    9.300000    4.748236    5.267770    4.994765
    9.400000    4.568255    4.930784    4.586023
    9.500000    4.404603    4.629511    4.315246
    9.600000    4.235887    4.074991    4.162394
    9.700000    4.122929    3.991579    4.215125
    9.800000    4.417379    4.276942    4.017703
    9.900000    4.183792    4.197839    3.856590
   10.000000    3.769044    3.930705    3.857079
   10.100000    3.524296    3.478988    3.635032
   10.200000    3.276689    3.164841    3.455019
   10.300000    2.979166    2.905058    3.370735
   10.400000    2.853249    2.708115    3.305838
   10.500000    2.633932    2.501598    3.002800
   10.600000    2.501112    2.337815    2.772589
   10.700000    2.467195    2.303689    2.646516
   10.800000    2.317107    2.194736    2.460151
   10.900000    2.235123    2.152198    2.271097
   11.000000    2.130257    2.061949    2.266952
   11.100000    2.052952    2.076856    2.228363
   11.200000    1.983105    2.036043    1.942653
   11.300000    1.891110    1.888468    1.793005
   11.400000    1.853174    1.815940    1.778544
   11.500000    1.824020    1.784727    1.753490
   11.600000    1.721588    1.681183    1.667504
   11.700000    1.642153    1.612523    1.598451
   11.800000    1.588669    1.563287    1.506378
   12.000000    1.380432    1.348537    1.388979
   12.500000    1.201237    1.258195    1.457372
   13.000000    1.026941    1.023536    1.084738
   13.500000    0.930606    0.949232    0.945016
   14.000000    0.998812    1.025410    0.932226
   14.500000    0.818155    0.802023    0.872273
   15.000000    0.705060    0.742343    0.791613
   15.500000    0.654252    0.602940    0.607647
   16.000000    0.538205    0.522310    0.575797
   16.500000    0.499077    0.494406    0.524541
   17.000000    0.466553    0.424904    0.431381
   17.500000    0.348202    0.365419    0.421656
   18.000000    0.336809    0.342622    0.404919
   18.500000    0.332641    0.349982    0.344962
   19.000000    0.357525    0.338864    0.328189
   19.500000    0.311337    0.307217    0.296910
   20.000000    0.291476    0.300729    0.261828
   20.500000    0.265183    0.262546    0.253552
   21.000000    0.237137    0.216810    0.220353
   21.500000    0.215363    0.204296    0.211273
   22.000000    0.171957    0.176833    0.173881
   22.500000    0.169729    0.168261    0.175747
   23.000000    0.164836    0.171454    0.167387
   23.500000    0.157110    0.159712    0.158323
```

Every transition under 30 eV was moved up by the 0.569 eV that brings the gap to HSE06's, with its dipole kept, and ε₁ was found again. That takes the mean static permittivity from 5.21 to 4.84, with principal values from 4.55 to 5.03.

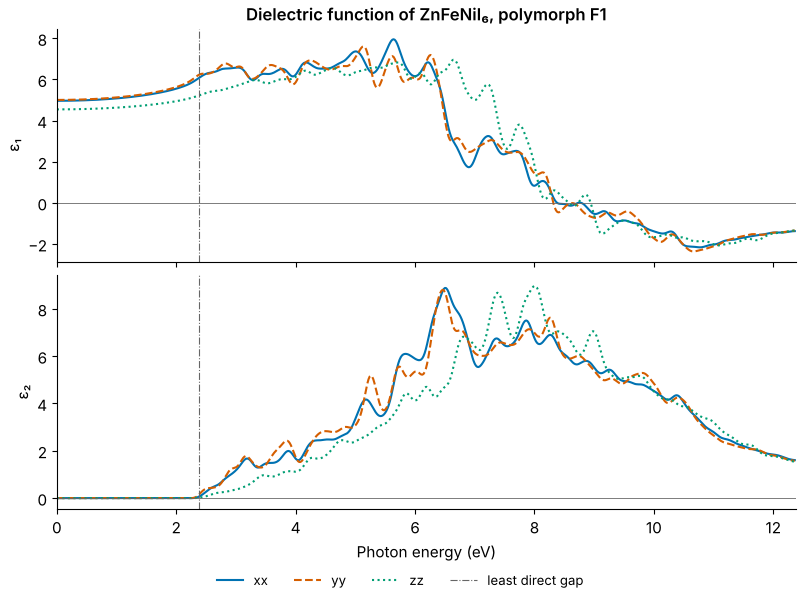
The real (top) and imaginary (bottom) diagonal parts of the dielectric tensor from independent transitions in r²SCAN+rVV10+U, moved up by 0.57 eV to HSE06's gap, smoothed by 0.05 eV.

The table gives the tensor that results, in the axes above, each value as a mean over 0.02 eV. The complex index is n + ik = √ε, the absorption coefficient is α = 4πk/λ, and the reflectance face on is |(√ε − 1)/(√ε + 1)|². In the table n, k and α are those of the mean of the tensor's diagonal, and R is the mean over its three principal polarisations.

| Energy (eV) | ε₁ xx | ε₁ yy | ε₁ zz | ε₁ xy | ε₁ xz | ε₁ yz | ε₂ xx | ε₂ yy | ε₂ zz | ε₂ xy | ε₂ xz | ε₂ yz | n | k | α (1/µm) | R (%) |
| --- | --- | --- | --- | --- | --- | --- | --- | --- | --- | --- | --- | --- | --- | --- | --- | --- |
| 0.0 | 4.96 | 5.01 | 4.55 | 0.04 | -0.02 | 0.00 | 0.00 | 0.00 | 0.00 | 0.00 | 0.00 | 0.00 | 2.200 | 0.000 | 0.00 | 14.0 |
| 0.5 | 4.99 | 5.04 | 4.57 | 0.04 | -0.02 | 0.00 | 0.00 | 0.00 | 0.00 | 0.00 | 0.00 | 0.00 | 2.206 | 0.000 | 0.00 | 14.1 |
| 1.0 | 5.08 | 5.13 | 4.63 | 0.04 | -0.02 | 0.00 | 0.00 | 0.00 | 0.00 | 0.00 | 0.00 | 0.00 | 2.224 | 0.000 | 0.00 | 14.4 |
| 1.4 | 5.21 | 5.26 | 4.72 | 0.04 | -0.02 | 0.00 | 0.00 | 0.00 | 0.00 | 0.00 | 0.00 | 0.00 | 2.250 | 0.000 | 0.00 | 14.8 |
| 1.5 | 5.25 | 5.30 | 4.75 | 0.05 | -0.02 | 0.00 | 0.00 | 0.00 | 0.00 | 0.00 | 0.00 | 0.00 | 2.258 | 0.000 | 0.00 | 14.9 |
| 1.6 | 5.29 | 5.35 | 4.78 | 0.05 | -0.02 | 0.00 | 0.00 | 0.00 | 0.00 | 0.00 | 0.00 | 0.00 | 2.268 | 0.000 | 0.00 | 15.0 |
| 1.7 | 5.35 | 5.41 | 4.81 | 0.05 | -0.02 | 0.00 | 0.00 | 0.00 | 0.00 | 0.00 | 0.00 | 0.00 | 2.278 | 0.000 | 0.00 | 15.2 |
| 1.8 | 5.41 | 5.47 | 4.85 | 0.05 | -0.01 | 0.00 | 0.00 | 0.00 | 0.00 | 0.00 | 0.00 | 0.00 | 2.290 | 0.000 | 0.00 | 15.4 |
| 1.9 | 5.47 | 5.55 | 4.90 | 0.05 | -0.01 | 0.00 | 0.00 | 0.00 | 0.00 | 0.00 | 0.00 | 0.00 | 2.303 | 0.000 | 0.00 | 15.5 |
| 2.0 | 5.55 | 5.63 | 4.94 | 0.05 | -0.01 | 0.00 | 0.00 | 0.00 | 0.00 | 0.00 | 0.00 | 0.00 | 2.318 | 0.000 | 0.00 | 15.8 |
| 2.1 | 5.64 | 5.73 | 5.00 | 0.06 | -0.01 | -0.01 | 0.00 | 0.00 | 0.00 | 0.00 | 0.00 | 0.00 | 2.336 | 0.000 | 0.00 | 16.0 |
| 2.2 | 5.76 | 5.86 | 5.06 | 0.06 | 0.00 | -0.01 | 0.00 | 0.00 | 0.00 | 0.00 | 0.00 | 0.00 | 2.358 | 0.000 | 0.00 | 16.3 |
| 2.3 | 5.91 | 6.06 | 5.14 | 0.08 | 0.01 | -0.02 | 0.00 | 0.00 | 0.00 | 0.00 | 0.00 | 0.00 | 2.389 | 0.000 | 0.00 | 16.8 |
| 2.4 | 6.12 | 6.29 | 5.24 | 0.09 | 0.03 | -0.03 | 0.08 | 0.22 | 0.03 | 0.05 | 0.03 | -0.03 | 2.426 | 0.022 | 0.54 | 17.3 |
| 2.5 | 6.29 | 6.26 | 5.34 | -0.02 | 0.02 | 0.00 | 0.27 | 0.43 | 0.07 | 0.09 | 0.08 | -0.05 | 2.443 | 0.052 | 1.33 | 17.6 |
| 2.6 | 6.34 | 6.32 | 5.43 | -0.09 | -0.05 | 0.02 | 0.47 | 0.43 | 0.16 | -0.05 | 0.11 | -0.04 | 2.457 | 0.072 | 1.90 | 17.8 |
| 2.7 | 6.42 | 6.52 | 5.45 | -0.04 | -0.11 | 0.04 | 0.54 | 0.47 | 0.23 | -0.17 | 0.05 | -0.02 | 2.477 | 0.084 | 2.30 | 18.1 |
| 2.8 | 6.55 | 6.82 | 5.51 | 0.15 | -0.04 | 0.01 | 0.80 | 0.79 | 0.25 | -0.33 | -0.02 | 0.00 | 2.512 | 0.122 | 3.46 | 18.6 |
| 2.9 | 6.54 | 6.69 | 5.60 | 0.51 | 0.02 | 0.01 | 0.96 | 1.25 | 0.31 | -0.12 | 0.11 | -0.06 | 2.511 | 0.167 | 4.91 | 18.7 |
| 3.0 | 6.57 | 6.55 | 5.68 | 0.45 | -0.17 | 0.11 | 1.16 | 1.24 | 0.36 | 0.27 | 0.19 | -0.03 | 2.510 | 0.184 | 5.58 | 18.7 |
| 3.1 | 6.59 | 6.70 | 5.79 | 0.18 | -0.31 | 0.05 | 1.49 | 1.66 | 0.44 | 0.46 | 0.02 | 0.07 | 2.532 | 0.236 | 7.41 | 19.2 |
| 3.2 | 6.14 | 6.07 | 5.88 | -0.18 | -0.23 | -0.01 | 1.76 | 1.81 | 0.54 | 0.36 | -0.18 | 0.01 | 2.471 | 0.277 | 9.00 | 18.6 |
| 3.3 | 5.89 | 6.02 | 5.99 | -0.23 | -0.03 | 0.04 | 1.36 | 1.42 | 0.70 | -0.01 | -0.15 | 0.00 | 2.454 | 0.236 | 7.91 | 18.1 |
| 3.4 | 6.27 | 6.23 | 5.96 | 0.02 | -0.08 | 0.04 | 1.27 | 1.26 | 0.95 | -0.14 | 0.02 | -0.01 | 2.491 | 0.233 | 8.03 | 18.6 |
| 3.5 | 6.26 | 6.60 | 5.79 | 0.21 | -0.26 | 0.11 | 1.50 | 1.36 | 0.97 | -0.05 | -0.07 | 0.00 | 2.506 | 0.255 | 9.03 | 18.9 |
| 3.6 | 6.28 | 6.75 | 5.85 | 0.19 | -0.17 | 0.11 | 1.48 | 1.80 | 0.89 | 0.19 | -0.27 | 0.12 | 2.523 | 0.276 | 10.06 | 19.2 |
| 3.7 | 6.44 | 6.58 | 5.99 | 0.01 | -0.05 | -0.01 | 1.52 | 2.07 | 0.96 | 0.22 | -0.29 | 0.14 | 2.535 | 0.300 | 11.24 | 19.5 |
| 3.8 | 6.57 | 6.48 | 6.03 | -0.14 | 0.09 | -0.04 | 1.85 | 2.37 | 1.11 | 0.07 | -0.29 | 0.10 | 2.546 | 0.349 | 13.43 | 19.8 |
| 3.9 | 6.20 | 5.84 | 6.00 | 0.06 | 0.20 | -0.07 | 2.08 | 2.45 | 1.15 | -0.17 | -0.15 | 0.06 | 2.481 | 0.382 | 15.08 | 19.2 |
| 4.0 | 6.14 | 5.74 | 6.10 | 0.32 | 0.16 | -0.05 | 1.59 | 1.65 | 1.09 | 0.00 | 0.02 | 0.03 | 2.465 | 0.293 | 11.86 | 18.5 |
| 4.1 | 6.77 | 6.56 | 6.39 | 0.36 | -0.02 | -0.06 | 1.65 | 1.46 | 1.22 | 0.28 | 0.07 | 0.01 | 2.579 | 0.280 | 11.64 | 19.9 |
| 4.2 | 6.85 | 6.95 | 6.45 | 0.11 | -0.07 | 0.00 | 2.22 | 2.04 | 1.63 | 0.55 | -0.07 | -0.02 | 2.625 | 0.374 | 15.90 | 21.0 |
| 4.3 | 6.62 | 6.92 | 6.19 | -0.30 | -0.06 | 0.01 | 2.45 | 2.48 | 1.73 | 0.49 | -0.12 | 0.06 | 2.599 | 0.427 | 18.61 | 20.9 |
| 4.4 | 6.51 | 6.71 | 6.30 | -0.42 | 0.00 | -0.04 | 2.43 | 2.77 | 1.64 | 0.09 | -0.21 | 0.03 | 2.589 | 0.440 | 19.64 | 20.8 |
| 4.5 | 6.53 | 6.52 | 6.45 | -0.17 | 0.13 | 0.00 | 2.49 | 2.85 | 1.79 | -0.10 | -0.21 | 0.04 | 2.591 | 0.458 | 20.91 | 21.0 |
| 4.6 | 6.55 | 6.46 | 6.58 | -0.03 | 0.22 | -0.07 | 2.46 | 2.79 | 2.02 | 0.00 | -0.15 | 0.08 | 2.598 | 0.466 | 21.73 | 21.1 |
| 4.7 | 6.76 | 6.60 | 6.50 | -0.07 | 0.32 | -0.11 | 2.52 | 2.80 | 2.40 | 0.07 | 0.02 | 0.00 | 2.619 | 0.491 | 23.39 | 21.5 |
| 4.8 | 6.86 | 6.68 | 6.23 | -0.08 | 0.10 | -0.07 | 2.67 | 3.03 | 2.47 | 0.05 | 0.22 | -0.06 | 2.618 | 0.519 | 25.27 | 21.6 |
| 4.9 | 7.16 | 6.63 | 6.18 | -0.08 | -0.02 | -0.01 | 2.77 | 2.96 | 2.34 | 0.09 | 0.08 | -0.07 | 2.630 | 0.512 | 25.42 | 21.7 |
| 5.0 | 7.43 | 7.07 | 6.38 | -0.12 | -0.03 | 0.06 | 3.34 | 3.04 | 2.38 | 0.18 | 0.05 | -0.05 | 2.693 | 0.542 | 27.45 | 22.6 |
| 5.1 | 7.22 | 7.59 | 6.41 | -0.50 | -0.07 | 0.07 | 4.01 | 3.48 | 2.54 | 0.34 | -0.02 | 0.07 | 2.729 | 0.613 | 31.68 | 23.6 |
| 5.2 | 6.53 | 7.55 | 6.51 | -1.01 | -0.02 | -0.07 | 4.25 | 5.01 | 2.64 | -0.53 | -0.13 | 0.09 | 2.719 | 0.729 | 38.42 | 24.2 |
| 5.3 | 6.23 | 5.75 | 6.60 | 0.02 | 0.15 | -0.04 | 3.78 | 5.22 | 2.85 | -1.24 | -0.15 | -0.02 | 2.602 | 0.759 | 40.77 | 23.5 |
| 5.4 | 6.61 | 5.54 | 6.57 | 0.75 | 0.22 | -0.02 | 3.41 | 3.90 | 3.08 | -0.65 | 0.05 | 0.05 | 2.586 | 0.670 | 36.67 | 22.6 |
| 5.5 | 7.26 | 6.49 | 6.61 | 0.63 | 0.12 | -0.05 | 3.55 | 3.62 | 3.11 | -0.09 | 0.16 | -0.02 | 2.682 | 0.638 | 35.59 | 23.2 |
| 5.6 | 7.98 | 7.29 | 6.78 | 0.46 | -0.04 | 0.00 | 4.20 | 4.36 | 3.42 | -0.14 | 0.19 | 0.04 | 2.803 | 0.712 | 40.40 | 25.1 |
| 5.7 | 7.86 | 6.72 | 6.84 | 0.79 | -0.11 | -0.08 | 5.65 | 5.74 | 3.71 | -0.10 | 0.06 | 0.07 | 2.818 | 0.893 | 51.62 | 26.7 |
| 5.8 | 6.86 | 5.72 | 6.73 | 0.90 | -0.11 | -0.14 | 6.12 | 5.30 | 4.39 | 0.36 | -0.03 | -0.02 | 2.716 | 0.970 | 57.01 | 26.4 |
| 5.9 | 6.31 | 6.07 | 5.97 | 0.69 | 0.03 | -0.06 | 6.08 | 5.05 | 4.40 | 0.97 | -0.13 | -0.11 | 2.658 | 0.974 | 58.25 | 25.7 |
| 6.0 | 6.12 | 6.07 | 6.11 | -0.11 | 0.15 | 0.01 | 5.87 | 5.44 | 4.03 | 0.97 | 0.03 | -0.10 | 2.652 | 0.964 | 58.65 | 25.7 |
| 6.1 | 6.31 | 5.97 | 6.41 | -0.10 | 0.03 | 0.10 | 5.76 | 5.15 | 4.39 | 0.59 | 0.20 | -0.05 | 2.672 | 0.954 | 58.99 | 25.8 |
| 6.2 | 6.99 | 7.07 | 5.92 | -0.35 | -0.19 | 0.08 | 6.41 | 5.46 | 4.86 | 0.84 | 0.10 | 0.06 | 2.770 | 1.006 | 63.23 | 27.2 |
| 6.3 | 6.52 | 7.25 | 5.70 | -0.69 | -0.14 | 0.07 | 7.68 | 7.32 | 4.24 | 0.23 | -0.03 | 0.12 | 2.794 | 1.148 | 73.28 | 28.7 |
| 6.4 | 5.81 | 5.90 | 6.37 | -0.16 | -0.18 | -0.11 | 8.27 | 8.62 | 4.38 | 0.25 | -0.12 | 0.20 | 2.769 | 1.280 | 83.04 | 30.1 |
| 6.5 | 4.54 | 3.97 | 6.35 | -0.79 | 0.05 | -0.21 | 9.11 | 8.97 | 4.72 | 0.51 | -0.25 | 0.03 | 2.648 | 1.435 | 94.55 | 31.5 |
| 6.6 | 3.09 | 2.78 | 6.92 | -0.90 | 0.18 | -0.14 | 8.37 | 7.44 | 4.98 | -0.47 | 0.01 | -0.04 | 2.490 | 1.391 | 93.07 | 30.8 |
| 6.7 | 2.77 | 3.29 | 6.97 | -0.02 | -0.04 | -0.13 | 7.92 | 6.98 | 6.30 | -0.67 | 0.12 | -0.09 | 2.514 | 1.406 | 95.47 | 30.6 |
| 6.8 | 2.03 | 2.82 | 5.82 | 0.22 | -0.12 | 0.02 | 7.49 | 7.17 | 6.94 | -0.12 | -0.06 | -0.10 | 2.407 | 1.495 | 103.05 | 31.2 |
| 6.9 | 1.63 | 2.41 | 5.26 | 0.03 | -0.04 | -0.07 | 6.55 | 6.54 | 6.68 | 0.03 | -0.09 | 0.05 | 2.278 | 1.446 | 101.16 | 29.8 |
| 7.0 | 2.09 | 2.60 | 4.89 | -0.09 | -0.02 | -0.14 | 5.53 | 6.08 | 6.44 | 0.00 | -0.13 | -0.08 | 2.237 | 1.345 | 95.45 | 27.6 |
| 7.1 | 2.94 | 2.81 | 5.30 | 0.01 | 0.05 | -0.09 | 5.57 | 6.02 | 6.16 | -0.29 | -0.12 | -0.13 | 2.308 | 1.281 | 92.21 | 26.9 |
| 7.2 | 3.29 | 2.96 | 5.89 | 0.54 | 0.10 | 0.03 | 6.00 | 6.00 | 6.84 | 0.04 | -0.06 | -0.20 | 2.400 | 1.308 | 95.47 | 28.0 |
| 7.3 | 3.15 | 3.11 | 5.47 | 0.11 | 0.00 | 0.16 | 6.68 | 6.31 | 8.35 | 0.68 | 0.00 | -0.01 | 2.452 | 1.450 | 107.32 | 30.0 |
| 7.4 | 2.45 | 2.80 | 3.75 | -0.41 | 0.03 | 0.00 | 6.77 | 6.61 | 8.82 | 0.40 | -0.12 | 0.14 | 2.344 | 1.579 | 118.39 | 31.4 |
| 7.5 | 2.33 | 2.49 | 2.58 | -0.43 | 0.11 | -0.23 | 6.39 | 6.54 | 7.94 | 0.08 | -0.06 | 0.05 | 2.219 | 1.568 | 119.18 | 30.7 |
| 7.6 | 2.48 | 2.43 | 2.70 | -0.28 | 0.09 | -0.17 | 6.45 | 6.45 | 6.74 | -0.12 | -0.03 | -0.23 | 2.186 | 1.497 | 115.34 | 29.5 |
| 7.7 | 2.56 | 2.49 | 3.84 | -0.11 | 0.10 | 0.02 | 6.67 | 6.52 | 6.85 | -0.07 | 0.02 | -0.18 | 2.266 | 1.473 | 114.99 | 29.5 |
| 7.8 | 2.35 | 2.40 | 3.70 | -0.08 | -0.02 | 0.01 | 7.39 | 6.92 | 8.17 | 0.04 | 0.06 | -0.18 | 2.326 | 1.610 | 127.31 | 31.9 |
| 7.9 | 1.17 | 1.90 | 2.88 | -0.15 | -0.05 | 0.11 | 7.57 | 7.20 | 8.57 | 0.10 | -0.13 | -0.18 | 2.238 | 1.739 | 139.21 | 33.8 |
| 8.0 | 0.73 | 1.35 | 1.90 | -0.29 | 0.13 | 0.17 | 6.65 | 6.99 | 9.12 | 0.18 | -0.15 | -0.07 | 2.125 | 1.786 | 144.81 | 34.4 |
| 8.1 | 1.08 | 1.44 | 0.39 | -0.56 | 0.18 | 0.09 | 6.45 | 6.70 | 8.55 | -0.08 | -0.06 | -0.02 | 2.034 | 1.779 | 146.04 | 34.1 |
| 8.2 | 1.04 | 1.50 | 0.10 | -0.42 | 0.21 | 0.13 | 6.80 | 7.41 | 7.21 | -0.55 | -0.01 | -0.03 | 2.009 | 1.777 | 147.67 | 34.4 |
| 8.3 | 0.32 | 0.06 | 0.68 | 0.26 | 0.23 | 0.11 | 6.96 | 7.74 | 6.88 | -0.57 | 0.08 | 0.09 | 1.943 | 1.851 | 155.71 | 35.6 |
| 8.4 | -0.09 | -0.60 | 0.50 | 0.28 | 0.16 | -0.04 | 6.32 | 6.47 | 7.12 | 0.02 | 0.19 | 0.05 | 1.812 | 1.830 | 155.77 | 35.8 |
| 8.5 | -0.02 | -0.19 | 0.18 | 0.05 | 0.05 | 0.03 | 6.08 | 5.92 | 6.88 | 0.05 | 0.22 | -0.05 | 1.772 | 1.776 | 152.98 | 34.6 |
| 8.6 | -0.18 | 0.00 | -0.07 | -0.06 | -0.05 | 0.07 | 5.85 | 5.87 | 6.70 | 0.08 | 0.20 | 0.04 | 1.740 | 1.764 | 153.73 | 34.4 |
| 8.7 | -0.02 | -0.04 | -0.18 | -0.09 | -0.15 | -0.04 | 5.59 | 6.01 | 6.17 | -0.06 | 0.10 | 0.10 | 1.709 | 1.733 | 152.78 | 33.9 |
| 8.8 | 0.02 | -0.42 | 0.33 | -0.04 | -0.09 | -0.12 | 5.77 | 5.98 | 5.99 | -0.04 | -0.05 | -0.05 | 1.716 | 1.723 | 153.66 | 33.7 |
| 8.9 | -0.29 | -0.62 | 0.46 | -0.04 | 0.03 | 0.02 | 5.83 | 5.67 | 6.76 | -0.06 | -0.04 | -0.12 | 1.722 | 1.766 | 159.33 | 34.8 |
| 9.0 | -0.59 | -0.74 | -0.65 | -0.06 | 0.02 | 0.06 | 5.51 | 5.39 | 7.21 | -0.02 | 0.05 | -0.04 | 1.645 | 1.835 | 167.43 | 36.5 |
| 9.1 | -0.45 | -0.70 | -1.61 | -0.02 | -0.02 | 0.08 | 5.22 | 5.05 | 6.31 | -0.10 | -0.01 | -0.02 | 1.530 | 1.806 | 166.58 | 36.5 |
| 9.2 | -0.37 | -0.43 | -1.37 | 0.03 | 0.07 | 0.04 | 5.39 | 4.95 | 5.42 | 0.01 | -0.01 | 0.04 | 1.513 | 1.736 | 161.87 | 35.2 |
| 9.3 | -0.79 | -0.55 | -1.16 | -0.05 | 0.07 | -0.01 | 5.43 | 5.12 | 5.18 | 0.06 | 0.07 | 0.00 | 1.496 | 1.752 | 165.15 | 35.7 |
| 9.4 | -0.93 | -0.64 | -0.93 | -0.14 | 0.06 | 0.02 | 5.04 | 4.86 | 5.01 | 0.06 | 0.12 | -0.04 | 1.450 | 1.713 | 163.25 | 35.1 |
| 9.5 | -0.83 | -0.43 | -0.83 | -0.19 | -0.08 | 0.07 | 4.93 | 4.81 | 5.08 | -0.03 | 0.16 | -0.02 | 1.465 | 1.686 | 162.30 | 34.3 |
| 9.6 | -0.94 | -0.42 | -0.93 | -0.20 | -0.13 | 0.08 | 4.93 | 5.11 | 5.12 | -0.05 | 0.01 | 0.03 | 1.475 | 1.714 | 166.78 | 35.0 |
| 9.7 | -0.98 | -0.70 | -1.00 | -0.31 | -0.03 | 0.05 | 4.79 | 5.22 | 5.12 | -0.14 | -0.02 | 0.09 | 1.454 | 1.734 | 170.48 | 35.7 |
| 9.8 | -1.09 | -0.99 | -1.31 | -0.26 | -0.03 | -0.04 | 4.82 | 5.32 | 5.20 | -0.39 | 0.03 | 0.11 | 1.433 | 1.785 | 177.25 | 37.2 |
| 9.9 | -1.29 | -1.48 | -1.67 | -0.02 | -0.05 | -0.10 | 4.68 | 5.18 | 4.86 | -0.53 | 0.01 | 0.01 | 1.349 | 1.817 | 182.35 | 38.9 |
| 10.0 | -1.38 | -1.72 | -1.67 | 0.27 | -0.03 | -0.04 | 4.53 | 4.84 | 4.49 | -0.45 | 0.03 | -0.04 | 1.284 | 1.800 | 182.45 | 39.2 |
| 10.1 | -1.48 | -1.95 | -1.63 | 0.40 | -0.11 | -0.07 | 4.37 | 4.46 | 4.26 | -0.20 | 0.01 | -0.03 | 1.223 | 1.784 | 182.66 | 39.7 |
| 10.2 | -1.50 | -1.76 | -1.52 | 0.28 | -0.06 | -0.03 | 4.14 | 3.97 | 4.15 | -0.01 | -0.07 | -0.13 | 1.182 | 1.729 | 178.73 | 39.0 |
| 10.3 | -1.31 | -1.45 | -1.60 | 0.21 | -0.06 | 0.05 | 4.21 | 4.09 | 4.19 | -0.06 | -0.07 | -0.12 | 1.216 | 1.713 | 178.80 | 38.0 |
| 10.4 | -1.71 | -1.72 | -1.72 | 0.27 | 0.03 | 0.15 | 4.42 | 4.29 | 3.93 | 0.06 | -0.15 | -0.08 | 1.190 | 1.770 | 186.58 | 40.0 |
| 10.5 | -2.09 | -2.06 | -1.64 | 0.12 | 0.12 | 0.12 | 4.04 | 4.14 | 3.88 | 0.11 | -0.02 | 0.07 | 1.124 | 1.788 | 190.28 | 41.7 |
| 10.6 | -2.12 | -2.34 | -1.82 | 0.12 | 0.03 | 0.01 | 3.68 | 3.81 | 3.80 | 0.05 | 0.01 | 0.04 | 1.051 | 1.788 | 192.14 | 43.2 |
| 10.7 | -2.14 | -2.37 | -1.88 | 0.07 | 0.07 | 0.07 | 3.46 | 3.34 | 3.57 | 0.09 | 0.01 | 0.00 | 0.982 | 1.759 | 190.75 | 44.1 |
| 10.8 | -2.18 | -2.28 | -1.85 | 0.06 | 0.04 | 0.07 | 3.18 | 3.10 | 3.42 | 0.01 | 0.09 | 0.11 | 0.936 | 1.726 | 188.96 | 44.5 |
| 10.9 | -2.06 | -2.21 | -1.87 | 0.13 | -0.08 | -0.07 | 2.93 | 2.83 | 3.35 | 0.03 | 0.08 | 0.11 | 0.899 | 1.689 | 186.60 | 44.5 |
| 11.0 | -2.03 | -2.11 | -2.04 | 0.11 | -0.07 | -0.08 | 2.81 | 2.65 | 3.24 | 0.12 | -0.05 | -0.03 | 0.865 | 1.676 | 186.88 | 45.1 |
| 11.1 | -1.95 | -2.01 | -2.08 | 0.04 | -0.01 | 0.00 | 2.57 | 2.44 | 2.92 | 0.13 | -0.05 | -0.02 | 0.809 | 1.634 | 183.83 | 45.7 |
| 11.2 | -1.81 | -1.84 | -2.00 | 0.01 | 0.02 | -0.01 | 2.50 | 2.33 | 2.72 | 0.12 | -0.05 | 0.00 | 0.793 | 1.585 | 179.92 | 44.7 |
| 11.3 | -1.81 | -1.77 | -1.96 | -0.03 | 0.05 | -0.01 | 2.43 | 2.27 | 2.60 | 0.12 | -0.02 | -0.03 | 0.777 | 1.565 | 179.28 | 44.6 |
| 11.4 | -1.75 | -1.67 | -1.94 | -0.07 | 0.04 | 0.03 | 2.28 | 2.17 | 2.38 | 0.07 | 0.00 | -0.03 | 0.744 | 1.530 | 176.80 | 44.7 |
| 11.5 | -1.69 | -1.62 | -1.77 | -0.03 | 0.04 | 0.03 | 2.20 | 2.13 | 2.26 | 0.04 | 0.02 | 0.03 | 0.735 | 1.495 | 174.22 | 43.9 |
| 11.6 | -1.64 | -1.53 | -1.73 | -0.05 | 0.02 | -0.02 | 2.11 | 2.06 | 2.27 | 0.05 | 0.05 | 0.01 | 0.730 | 1.471 | 173.00 | 43.4 |
| 11.7 | -1.59 | -1.51 | -1.84 | -0.06 | -0.03 | 0.00 | 2.04 | 2.08 | 2.15 | 0.01 | 0.03 | -0.02 | 0.712 | 1.467 | 174.01 | 43.9 |
| 11.8 | -1.56 | -1.56 | -1.76 | -0.03 | -0.01 | 0.00 | 1.96 | 1.99 | 1.87 | -0.02 | -0.02 | 0.00 | 0.673 | 1.442 | 172.42 | 44.8 |
| 11.9 | -1.49 | -1.52 | -1.56 | -0.01 | 0.04 | 0.01 | 1.87 | 1.85 | 1.78 | 0.01 | -0.01 | -0.02 | 0.657 | 1.398 | 168.67 | 44.1 |
| 12.0 | -1.44 | -1.44 | -1.47 | -0.04 | 0.02 | 0.02 | 1.84 | 1.81 | 1.78 | 0.00 | 0.04 | 0.00 | 0.659 | 1.373 | 166.95 | 43.2 |
| 12.1 | -1.45 | -1.44 | -1.46 | 0.00 | -0.02 | 0.02 | 1.80 | 1.76 | 1.73 | -0.03 | 0.04 | 0.00 | 0.645 | 1.366 | 167.54 | 43.6 |
| 12.2 | -1.44 | -1.41 | -1.41 | 0.03 | -0.02 | 0.02 | 1.69 | 1.66 | 1.65 | 0.01 | 0.02 | 0.03 | 0.620 | 1.343 | 166.03 | 44.0 |
| 12.3 | -1.38 | -1.36 | -1.36 | 0.00 | -0.04 | -0.02 | 1.63 | 1.60 | 1.57 | 0.03 | 0.00 | 0.01 | 0.607 | 1.317 | 164.18 | 43.8 |
| 12.5 | -1.34 | -1.36 | -1.19 | -0.01 | 0.04 | 0.01 | 1.45 | 1.47 | 1.41 | 0.03 | -0.01 | 0.00 | 0.568 | 1.274 | 161.39 | 44.3 |
| 13.0 | -1.00 | -0.94 | -0.97 | -0.04 | -0.05 | 0.00 | 1.22 | 1.26 | 1.46 | -0.03 | 0.02 | 0.02 | 0.576 | 1.141 | 150.30 | 39.2 |
| 13.5 | -0.84 | -0.81 | -0.89 | 0.00 | -0.03 | -0.03 | 1.04 | 1.02 | 1.09 | -0.03 | -0.01 | 0.02 | 0.500 | 1.047 | 143.28 | 40.2 |
| 14.0 | -0.66 | -0.62 | -0.75 | -0.02 | 0.00 | 0.00 | 0.94 | 0.94 | 0.99 | 0.03 | -0.01 | -0.04 | 0.498 | 0.960 | 136.23 | 37.0 |
| 14.5 | -0.53 | -0.48 | -0.53 | -0.03 | 0.00 | 0.01 | 1.02 | 1.02 | 0.95 | -0.01 | 0.00 | 0.02 | 0.551 | 0.903 | 132.78 | 31.7 |
| 15.0 | -0.53 | -0.58 | -0.48 | 0.01 | 0.01 | 0.00 | 0.82 | 0.84 | 0.87 | -0.01 | 0.01 | -0.01 | 0.483 | 0.874 | 132.94 | 34.9 |
| 15.5 | -0.40 | -0.40 | -0.41 | 0.00 | 0.01 | 0.01 | 0.70 | 0.73 | 0.79 | 0.00 | 0.00 | 0.01 | 0.468 | 0.790 | 124.14 | 32.7 |
| 16.0 | -0.35 | -0.39 | -0.38 | 0.03 | -0.02 | -0.02 | 0.67 | 0.63 | 0.62 | 0.00 | 0.03 | 0.00 | 0.428 | 0.747 | 121.21 | 34.1 |
| 16.5 | -0.28 | -0.30 | -0.26 | 0.02 | -0.01 | 0.00 | 0.54 | 0.54 | 0.57 | 0.01 | 0.00 | 0.00 | 0.411 | 0.670 | 112.12 | 32.7 |
| 17.0 | -0.20 | -0.18 | -0.21 | 0.00 | 0.00 | 0.01 | 0.51 | 0.50 | 0.53 | 0.00 | 0.00 | 0.00 | 0.420 | 0.610 | 105.15 | 29.7 |
| 17.5 | -0.11 | -0.12 | -0.11 | 0.00 | 0.00 | 0.00 | 0.46 | 0.44 | 0.43 | 0.01 | 0.02 | 0.00 | 0.414 | 0.534 | 94.72 | 27.6 |
| 18.0 | -0.08 | -0.05 | -0.05 | -0.01 | -0.01 | -0.01 | 0.35 | 0.36 | 0.43 | 0.00 | 0.00 | 0.01 | 0.406 | 0.471 | 85.86 | 26.3 |
| 18.5 | 0.04 | 0.03 | -0.01 | -0.01 | 0.00 | 0.00 | 0.34 | 0.35 | 0.41 | -0.01 | 0.00 | -0.01 | 0.440 | 0.416 | 78.06 | 21.7 |
| 19.0 | 0.09 | 0.11 | 0.03 | -0.01 | -0.01 | 0.01 | 0.34 | 0.35 | 0.36 | 0.00 | 0.00 | 0.00 | 0.463 | 0.375 | 72.16 | 18.8 |
| 19.5 | 0.13 | 0.11 | 0.08 | 0.00 | 0.00 | 0.00 | 0.36 | 0.35 | 0.34 | 0.00 | 0.00 | 0.00 | 0.487 | 0.359 | 70.96 | 16.8 |
| 20.0 | 0.16 | 0.15 | 0.13 | 0.01 | 0.00 | 0.00 | 0.31 | 0.31 | 0.30 | -0.01 | 0.00 | 0.00 | 0.491 | 0.310 | 62.89 | 15.3 |
| 20.5 | 0.19 | 0.18 | 0.17 | 0.00 | 0.00 | 0.00 | 0.29 | 0.30 | 0.27 | 0.00 | 0.00 | 0.00 | 0.508 | 0.283 | 58.70 | 13.7 |
| 21.0 | 0.21 | 0.20 | 0.20 | 0.00 | 0.01 | 0.00 | 0.26 | 0.26 | 0.26 | 0.01 | 0.00 | 0.00 | 0.516 | 0.255 | 54.21 | 12.7 |
| 21.5 | 0.25 | 0.23 | 0.23 | 0.00 | 0.00 | 0.00 | 0.24 | 0.22 | 0.23 | 0.01 | 0.00 | 0.00 | 0.532 | 0.213 | 46.50 | 11.1 |
| 22.0 | 0.27 | 0.27 | 0.28 | 0.00 | 0.00 | 0.00 | 0.22 | 0.21 | 0.21 | 0.00 | 0.00 | 0.00 | 0.554 | 0.194 | 43.30 | 9.6 |
| 22.5 | 0.30 | 0.31 | 0.31 | 0.00 | 0.00 | 0.00 | 0.17 | 0.18 | 0.18 | 0.00 | 0.00 | 0.00 | 0.574 | 0.153 | 34.85 | 8.2 |
| 23.0 | 0.35 | 0.35 | 0.35 | -0.01 | 0.00 | 0.01 | 0.17 | 0.17 | 0.17 | 0.00 | 0.00 | 0.00 | 0.607 | 0.139 | 32.50 | 6.7 |
| 23.5 | 0.37 | 0.38 | 0.36 | 0.00 | 0.00 | 0.00 | 0.17 | 0.17 | 0.17 | 0.00 | 0.00 | 0.00 | 0.623 | 0.135 | 32.10 | 6.1 |
| 24.0 | 0.39 | 0.39 | 0.38 | 0.00 | 0.00 | 0.00 | 0.16 | 0.16 | 0.16 | -0.01 | 0.00 | 0.00 | 0.635 | 0.125 | 30.47 | 5.5 |

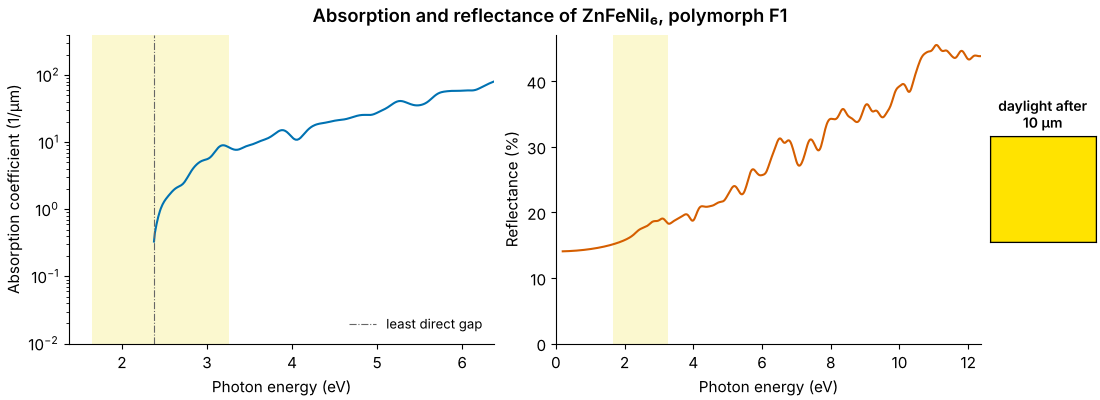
The absorption coefficient of the mean permittivity (left), and the reflectance face on as a mean over polarisations, smoothed by 0.05 eV (middle), moved up by 0.57 eV to HSE06's gap. Yellow marks the visible range. The square is the colour of daylight after 10 µm of the crystal, with no loss to reflection.

Daylight that has passed 10 µm of the crystal has the CIELAB coordinates L* 92, a* 0, b* 144, which is yellow. With no shift it has L* 1, a* 8, b* 2, which is black. Daylight and the eye are the CIE's standards, D65 and the observer of 1931.

These are the most prominent peaks of the mean ε₂ between bands below 12 eV, after smoothing by 0.1 eV. The shares are those of the transitions within 0.25 eV of each, by the shells on which they start and end.

| Energy (eV) | ε₂ | Largest shares |
| --- | --- | --- |
| 6.52 | 7.21 | I p → I p 17%, I p → I d 17% and I p → I s 9% |
| 7.92 | 7.58 | I p → I d 24%, I p → I p 16% and I p → Zn p 10% |

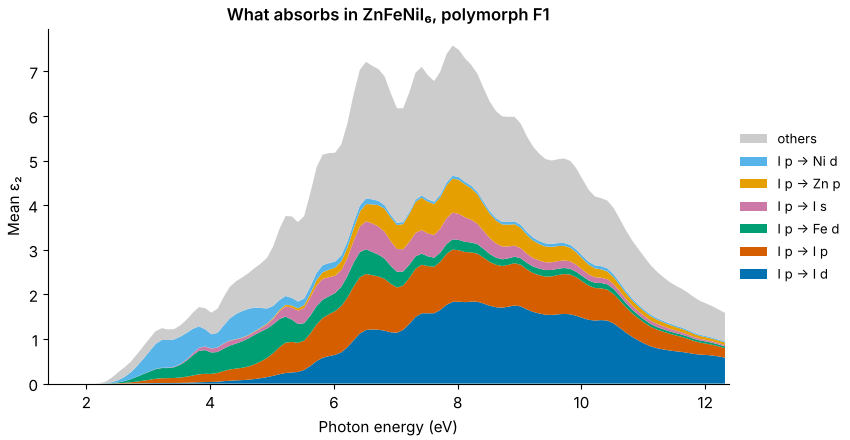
The mean ε₂, moved up by 0.57 eV to HSE06's gap, smoothed by 0.1 eV and split by the shells on which its transitions start and end. The shares are those at the coarser mesh's points, by the states' weights in the atoms' spheres.

#### Energy loss and films

A fast electron loses energy in proportion to −Im(1/ε), which peaks at a plasmon, where ε₁ passes through zero. A peak at which ε₁ stays far from zero comes from transitions between bands, and the main plasmon can lie above the range shown. Local fields, which are left out, move such peaks, and transitions above 30 eV count here only by their static part.

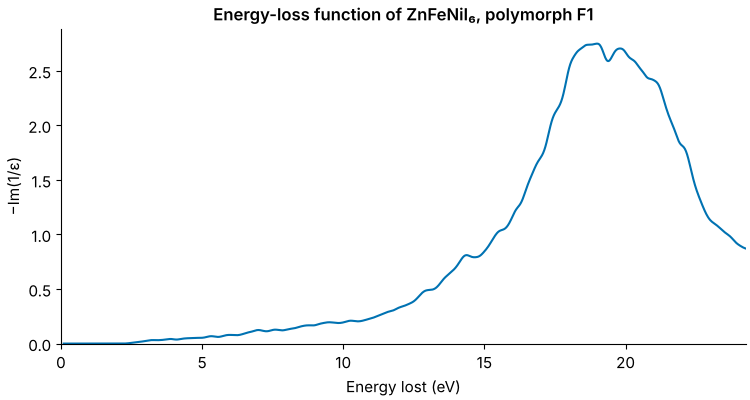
The loss function of the mean permittivity, as fast electrons would see it at small angles, moved up by 0.57 eV to HSE06's gap, smoothed by 0.1 eV.

| Peak (eV) | −Im(1/ε) | ε₁ there | ε₂ there |
| --- | --- | --- | --- |
| 19.00 | 2.75 | 0.07 | 0.35 |

A free-standing film of thickness d passes the share |(1 − r²) e^(iδ) / (1 − r² e^(2iδ))|² of the light, with r = (√ε − 1)/(√ε + 1) and δ = 2π √ε d/λ. The table gives it in %, for the mean permittivity.

| Wavelength (nm) | 50 nm | 200 nm | 1000 nm |
| --- | --- | --- | --- |
| 193 | 0.8 | 0.0 | 0.0 |
| 248 | 17.0 | 0.3 | 0.0 |
| 355 | 41.0 | 11.5 | 0.0 |
| 405 | 40.5 | 16.6 | 0.1 |
| 486 | 46.2 | 64.3 | 14.3 |
| 589 | 55.0 | 54.2 | 96.5 |
| 656 | 59.0 | 55.7 | 99.7 |
| 1064 | 77.0 | 84.3 | 78.7 |
| 1550 | 87.2 | 57.5 | 87.4 |
| 2500 | 94.6 | 61.9 | 74.1 |

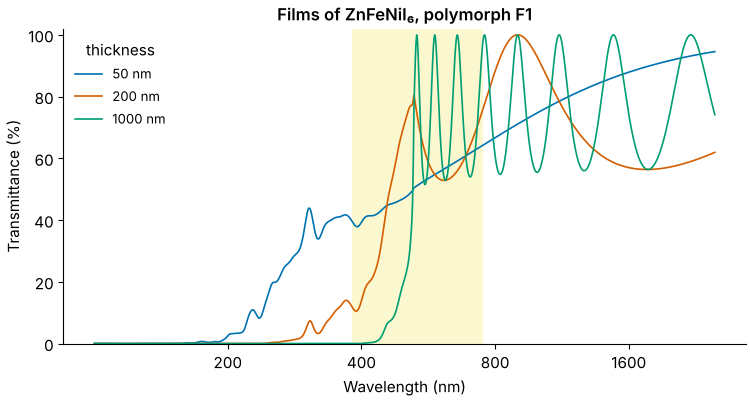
The transmittance of free-standing films of fine grains, with their interference fringes, moved up by 0.57 eV to HSE06's gap. Yellow marks the visible range.

#### Refractive index

Under the gap the principal indices are the roots of the tensor's eigenvalues, and the birefringence is the greatest less the least. The lattice's part, which lowers the index in the infrared, is left out.

| Wavelength (nm) | Least | Middle | Greatest | Mean | Birefringence |
| --- | --- | --- | --- | --- | --- |
| 589 | 2.237 | 2.371 | 2.401 | 2.336 | 0.164 |
| 656 | 2.212 | 2.332 | 2.359 | 2.301 | 0.147 |
| 1064 | 2.159 | 2.259 | 2.280 | 2.233 | 0.121 |
| 1550 | 2.144 | 2.239 | 2.260 | 2.214 | 0.115 |
| 2500 | 2.137 | 2.229 | 2.249 | 2.205 | 0.112 |
| 5000 | 2.133 | 2.224 | 2.244 | 2.201 | 0.111 |

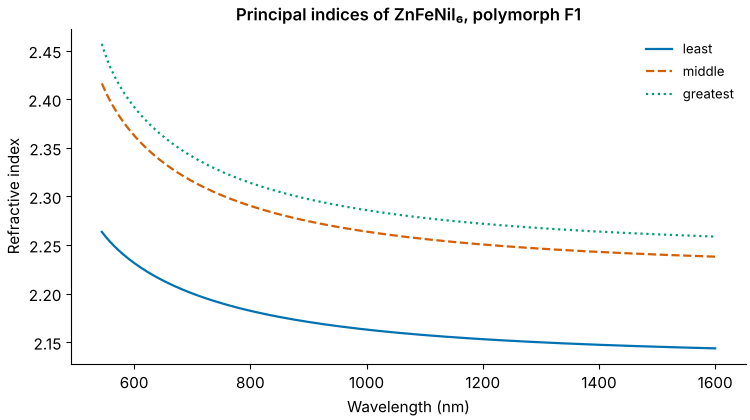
The three principal refractive indices where the crystal doesn't absorb by direct transitions, moved up by 0.57 eV to HSE06's gap. The lattice's part is left out.

Up to 1.78 eV the mean permittivity fits Sellmeier's form n² = 3.1212 + 1.7175 λ²/(λ² − 0.09038), with λ in µm, and misses by 2.4e-04 as a root mean square. From it come the group index, n − λ dn/dλ, and the dispersion of the group velocity, λ³/(2πc²) d²n/dλ². The lattice's part, which turns the dispersion negative in the infrared, is left out.

| Wavelength (nm) | Index | Group index | Dispersion (fs²/mm) |
| --- | --- | --- | --- |
| 1064 | 2.233 | 2.306 | 453 |
| 1550 | 2.215 | 2.246 | 272 |
| 2500 | 2.205 | 2.217 | 157 |

#### As a solar absorber

A film of thickness d with a mirror behind it absorbs the share 1 − exp(−2αd) of each energy in the standard spectrum AM1.5G (ASTM G173, 1000 W/m²), which gives its short-circuit current J. Its dark current is taken as the emission of a perfect absorber with its gap of 2.3104 eV, without spin–orbit coupling, at 300 K: J₀ = 2πq (kT)³ (x² + 2x + 2) exp(−x)/(h³c²) = 3.44e-33 mA/cm², with q the electron's charge and x the gap over kT. So a weak edge lowers the current, and isn't allowed to raise the open-circuit voltage, V = kT ln(J/J₀ + 1)/q. The efficiency is the greatest power on the diode's curve, J × V × the fill factor, over the sunlight's. All the sunlight above the gap would give 8.8 mA/cm² and 16.3%, which is Shockley and Queisser's limit. Defects, reflection and transport are left out.

| Thickness (nm) | J (mA/cm²) | Share of the light above the gap (%) | V (V) | Fill factor | Efficiency (%) |
| --- | --- | --- | --- | --- | --- |
| 50 | 2.23 | 25 | 1.953 | 0.930 | 4.0 |
| 100 | 3.55 | 40 | 1.965 | 0.931 | 6.5 |
| 200 | 5.02 | 57 | 1.974 | 0.931 | 9.2 |
| 500 | 6.65 | 76 | 1.981 | 0.931 | 12.3 |
| 1000 | 7.39 | 84 | 1.984 | 0.931 | 13.6 |
| 2000 | 7.70 | 88 | 1.985 | 0.931 | 14.2 |
| 5000 | 7.79 | 89 | 1.986 | 0.931 | 14.4 |

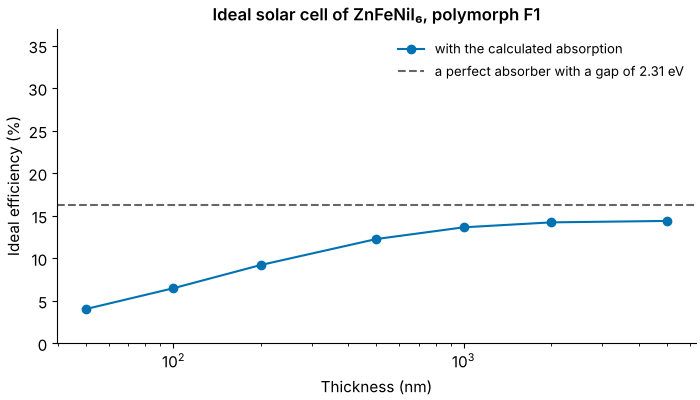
An ideal solar cell's efficiency against the film's thickness, with two passes of the light and a perfect absorber's dark current.

#### Error bars

Each value was found again from the coarser mesh's spectrum, and with the gap raised by its own error bar. Its error bar is the root of the sum of the two changes' squares. That covers the sampling of the Brillouin zone alone, and not along a₃, where both meshes have the same count. The last column has each value with r²SCAN+rVV10+U's own gap, and so shows how much it hangs on the functional. Neither covers excitons, local fields or the lattice's motion.

|  | Finer mesh | Coarser mesh | Gap raised by its error bar | ± | With no shift |
| --- | --- | --- | --- | --- | --- |
| Mean electronic permittivity after the shift | 4.838 | 4.992 | 4.832 | 0.153 | 5.205 |
| Least principal permittivity | 4.545 | 4.557 | 4.540 | 0.013 | 4.859 |
| Greatest principal permittivity | 5.029 | 5.262 | 5.023 | 0.233 | 5.431 |
| Mean index at 589 nm | 2.3361 | 2.3765 | 2.3334 | 0.0405 | – |
| Birefringence at 589 nm without local fields | 0.1645 | 0.2215 | 0.1633 | 0.0570 | – |
| Energy at which absorption first reaches 1 per µm (eV) | 2.454 | 2.393 | 2.463 | 0.062 | 1.929 |
| Absorption 0.5 eV above the least direct gap (1/µm) | 4.64 | 5.71 | 4.66 | 1.07 | 3.67 |
| Absorption 1 eV above the least direct gap (1/µm) | 7.83 | 11.64 | 7.85 | 3.82 | 6.42 |
| Ideal solar efficiency of a 500 nm film (%) | 12.27 | 11.40 | 12.09 | 0.88 | 21.52 |
| Ideal solar efficiency of a 2 µm film (%) | 14.23 | 14.20 | 14.02 | 0.20 | 25.21 |
| Solar limit of a perfect absorber with the same gap (%) | 16.28 | 16.28 | 16.06 | 0.22 | 28.33 |
| Reflectance at 589 nm (%) | 16.03 | 16.61 | 16.00 | 0.58 | 18.46 |

The error bar of HSE06's gaps is the 0.0104 eV between its two meshes, and covers the mesh alone.

#### Limits

The least gap is 0.07 eV under the least direct one, and absorption between the two, which needs a phonon, a turned spin or both, is left out.

The shift rests on HSE06. Another hybrid can give another gap, which the error bars don't cover.

Local fields differ between the axes, so they can change the birefringence by far more than its error bar here. A self-consistent response to a field includes them, and this spectrum doesn't.

Gaussians at a few k-points give the absorption just above the edge as separate bumps, and what they spill under the least direct gap is cut from ε₂ but kept in ε₁. So the onset and any thin film's efficiency are rough.

Transitions within an open shell (d–d or f–f), which are weak but can set a crystal's colour, aren't described by independent electrons. Nor are the multiplets and the pull of a hole left in such a shell, so an edge that starts on one is rough.

The shift is matched to the least gap, whose edges lie at different k-points and have opposite spins in HSE06, but light keeps an electron's wave vector, which matters more here, and its spin. HSE06's own least direct gap within one spin is 2.60 eV at its few points, against 2.38 eV after that shift. The spectrum therefore probably starts too low, and the values with the shift matched to 2.60 eV are the likelier for the onset, colour and any solar efficiency. These are HSE06's levels at that gap.

```
 spin component 2
 k-point     1 :       0.0000    0.0000    0.0000
  band No.  band energies     occupation
    163       2.1956      1.00000
    164       2.3361      1.00000
    165       4.9359      0.00000
    166       4.9646      0.00000
```

That gap is 4.9359 − 2.3361 = 2.600 eV, so the shift that matches it is 2.600 − 1.808 = 0.79 eV. The same spectrum was read again with that shift. The other tables and the pictures keep the first one.

| Quantity | Matched to the least gap | Matched to the least direct gap |
| --- | --- | --- |
| Shift (eV) | 0.57 | 0.79 |
| Least direct gap (eV) | 2.38 | 2.60 |
| Energy at which absorption first reaches 1 per µm (eV) | 2.45 | 2.67 |
| Mean permittivity | 4.84 | 4.71 |
| Mean index at 589 nm | 2.336 | 2.284 |
| Ideal solar efficiency of a 500 nm film (%) | 12.3 | 7.8 |
| Ideal solar efficiency of a 2 µm film (%) | 14.2 | 9.1 |
| Colour of daylight after 10 µm (CIELAB) | L* 92, a* 0, b* 144 | L* 99, a* −27, b* 90 |

```

mean index at 589 nm: 2.342, not 2.336 (0.3% more)
local fields are still left out, and the other values, tables and pictures keep the first bands
wall time: 9074 s on 16 CPU cores (AMD EPYC)
```

Further known sources of error: the limited number of empty bands.

## Carrier masses of ZnFeNiI6 (F1)

The bands are VASP's, in r²SCAN, with a Hubbard U where the polymorph has one.

The values are those of one ordering, F1-11, which stands for 96% of the polymorph at 300 K. The other orderings are left out, and so is the scattering by disorder.

### The bands

The cell, in Å, is the one relaxed in r²SCAN+rVV10, with 36 atoms. Tensors below are in its Cartesian frame, directions in square brackets are the nearest short multiples of its vectors, within 8°, and k-points are fractions of its reciprocal vectors.

```
    8.0261     0.0000     0.0000
    3.9198     7.0049     0.0000
    3.0123    -0.6395    21.3687
```

The density was found in r²SCAN+U without spin–orbit coupling, in VASP, with plane waves to 500 eV on a 4×4×2 mesh. rVV10, which serves the forces, is left out. U − J is 2.2 eV on Fe d, as fixed by matching HSE06's moment in this compound; 2.3 eV on Ni d, as fixed by matching HSE06's moment in this compound. The moments were started parallel, which needn't be the lowest order, and the cell ended with 24.0 μB. That state is kept at every temperature. That parts the two spins' edges by 69 meV for holes and over 1.2 eV for electrons. Once heat disorders the moments both spins would count alike, which can double a band's effective density of states and add up to (k/e) ln 2 to the size of its Seebeck coefficient.

VASP printed these iterations, with the energy, its change and the residuals:

```
       N       E                     dE             d eps       ncg     rms          rms(c)
DAV:   1     0.600237090558E+04    0.60024E+04   -0.12767E+05 22275   0.208E+03
DAV:   2     0.816525951822E+03   -0.51858E+04   -0.49703E+04 24660   0.914E+02
DAV:   3    -0.531272030096E+03   -0.13478E+04   -0.12355E+04 34095   0.574E+02
DAV:   4    -0.787757157054E+03   -0.25649E+03   -0.24086E+03 35985   0.340E+02
DAV:   5    -0.828864109305E+03   -0.41107E+02   -0.39894E+02 35760   0.146E+02
DAV:   6    -0.837498008841E+03   -0.86339E+01   -0.83759E+01 36000   0.546E+01    0.574E+01
DAV:   7    -0.741351490178E+03    0.96147E+02   -0.29241E+02 28740   0.237E+02    0.387E+01
DAV:   8    -0.741513979497E+03   -0.16249E+00   -0.49815E+01 34500   0.158E+02    0.238E+01
DAV:   9    -0.742963006476E+03   -0.14490E+01   -0.11662E+01 35235   0.430E+01    0.183E+01
DAV:  10    -0.744968152619E+03   -0.20051E+01   -0.10184E+01 33480   0.499E+01    0.251E+01
DAV:  11    -0.744815228887E+03    0.15292E+00   -0.64389E+00 32940   0.463E+01    0.181E+01
DAV:  12    -0.744619109691E+03    0.19612E+00   -0.29701E+00 34950   0.240E+01    0.123E+01
DAV:  13    -0.745179777002E+03   -0.56067E+00   -0.17620E+00 34635   0.210E+01    0.844E+00
DAV:  14    -0.745751089129E+03   -0.57131E+00   -0.10193E+00 35745   0.109E+01    0.678E+00
DAV:  15    -0.746105120208E+03   -0.35403E+00   -0.20835E-01 35745   0.434E+00    0.614E+00
DAV:  16    -0.747020778174E+03   -0.91566E+00   -0.82735E-01 34725   0.158E+01    0.279E+00
DAV:  17    -0.747135470121E+03   -0.11469E+00   -0.35018E-01 35340   0.553E+00    0.172E+00
DAV:  18    -0.747208225105E+03   -0.72755E-01   -0.89667E-02 33825   0.609E+00    0.905E-01
DAV:  19    -0.747222914377E+03   -0.14689E-01   -0.38089E-02 35955   0.265E+00    0.679E-01
DAV:  20    -0.747226616204E+03   -0.37018E-02   -0.12727E-02 34215   0.218E+00    0.505E-01
DAV:  21    -0.747230575708E+03   -0.39595E-02   -0.67066E-03 32280   0.164E+00    0.364E-01
DAV:  22    -0.747233953907E+03   -0.33782E-02   -0.69240E-03 31605   0.149E+00    0.283E-01
DAV:  23    -0.747236032484E+03   -0.20786E-02   -0.68014E-03 32190   0.146E+00    0.186E-01
DAV:  24    -0.747237182246E+03   -0.11498E-02   -0.38888E-03 32790   0.683E-01    0.163E-01
DAV:  25    -0.747237480731E+03   -0.29848E-03   -0.91930E-04 24075   0.278E-01    0.155E-01
DAV:  26    -0.747238080046E+03   -0.59931E-03   -0.49590E-04 20370   0.407E-01    0.130E-01
DAV:  27    -0.747239080191E+03   -0.10001E-02   -0.27403E-03 27000   0.879E-01    0.118E-01
DAV:  28    -0.747239456375E+03   -0.37618E-03   -0.16215E-03 29535   0.297E-01    0.914E-02
DAV:  29    -0.747239651612E+03   -0.19524E-03   -0.17494E-04 16350   0.203E-01    0.853E-02
DAV:  30    -0.747240001424E+03   -0.34981E-03   -0.31221E-04 17805   0.295E-01    0.806E-02
DAV:  31    -0.747240364801E+03   -0.36338E-03   -0.43321E-04 20085   0.285E-01    0.793E-02
DAV:  32    -0.747240894247E+03   -0.52945E-03   -0.97441E-04 21975   0.411E-01    0.748E-02
DAV:  33    -0.747241606266E+03   -0.71202E-03   -0.29427E-03 28860   0.690E-01    0.734E-02
DAV:  34    -0.747242293254E+03   -0.68699E-03   -0.20718E-03 25620   0.440E-01    0.658E-02
DAV:  35    -0.747242710176E+03   -0.41692E-03   -0.83483E-04 20625   0.333E-01    0.594E-02
DAV:  36    -0.747243208525E+03   -0.49835E-03   -0.20246E-03 25950   0.566E-01    0.608E-02
DAV:  37    -0.747243772467E+03   -0.56394E-03   -0.34619E-03 30150   0.721E-01    0.666E-02
DAV:  38    -0.747244057220E+03   -0.28475E-03   -0.89947E-04 21150   0.220E-01    0.515E-02
DAV:  39    -0.747243930107E+03    0.12711E-03   -0.26545E-04 17100   0.162E-01    0.517E-02
DAV:  40    -0.747243965342E+03   -0.35235E-04   -0.12527E-04 17130   0.854E-02
   1 F= -.74724397E+03 E0= -.74724397E+03  d E =-.116724E-11  mag=    23.9998
```

Transport needs the bands' slopes within a few kT of each edge, which a uniform mesh smooths over where a valley is narrow. So the levels were found on a 6×6×2 mesh, and its spacing was then halved at some of the places where a band bends sharply near an edge, the sharpest first. That gave 80 distinct k-points, 40 of them on the uniform mesh. 48 valence and 20 conduction levels come within 1.2 eV of the edges, and BoltzTraP2 fitted each by a Fourier series that reaches 79 Å in real space. The density, the levels and the fit took 20608 s on 60 CPUs (AMD EPYC).

These are the levels in eV that VASP returned at those k-points, beginning with the nearest to either edge. V1 is the highest valence level and C1 the lowest conduction level.

| k | V3 | V2 | V1 | C1 | C2 | C3 |
| --- | --- | --- | --- | --- | --- | --- |
| (0.5, 0, 0) | 2.6795 | 2.7005 | 2.7209 | 4.5405 | 4.5719 | 4.6406 |
| (0, 0, 0.5) | 2.7346 | 2.7481 | 2.7962 | 4.6873 | 4.7168 | 4.7547 |
| (0, 0, 0) | 2.7276 | 2.7603 | 2.7961 | 4.6865 | 4.7178 | 4.7552 |
| (0.5, 0, 0.5) | 2.6796 | 2.6998 | 2.7211 | 4.5423 | 4.5721 | 4.6380 |
| (0, 0.5, 0.5) | 2.6839 | 2.7124 | 2.7299 | 4.5458 | 4.5963 | 4.6570 |
| (0, 0.5, 0) | 2.6838 | 2.7114 | 2.7298 | 4.5468 | 4.5977 | 4.6550 |
| (0.167, 0, 0.5) | 2.6140 | 2.7104 | 2.7861 | 4.6808 | 4.7019 | 4.7468 |
| (0.167, 0, 0) | 2.6103 | 2.7116 | 2.7856 | 4.6805 | 4.7022 | 4.7472 |
| (0.417, 0, 0) | 2.6753 | 2.6821 | 2.7405 | 4.5550 | 4.5843 | 4.6501 |
| (0.417, 0, −0.25) | 2.6752 | 2.6817 | 2.7407 | 4.5556 | 4.5844 | 4.6488 |
| (0.417, 0, 0.25) | 2.6754 | 2.6820 | 2.7402 | 4.5560 | 4.5841 | 4.6488 |
| (0.417, 0, 0.5) | 2.6753 | 2.6815 | 2.7404 | 4.5566 | 4.5842 | 4.6475 |
| (0, 0.417, 0.5) | 2.6818 | 2.7046 | 2.7383 | 4.5568 | 4.6134 | 4.6702 |
| (0, 0.417, 0.25) | 2.6818 | 2.7038 | 2.7380 | 4.5574 | 4.6145 | 4.6691 |
| (0.25, 0, −0.25) | 2.6337 | 2.6968 | 2.7787 | 4.6441 | 4.6666 | 4.7168 |
| (0.25, 0, 0.5) | 2.6343 | 2.6969 | 2.7786 | 4.6443 | 4.6663 | 4.7166 |
| (0.25, 0, 0) | 2.6334 | 2.6976 | 2.7783 | 4.6444 | 4.6665 | 4.7172 |
| (0.25, 0, 0.25) | 2.6340 | 2.6976 | 2.7782 | 4.6446 | 4.6662 | 4.7170 |
| (0, 0.167, 0.5) | 2.6206 | 2.7027 | 2.7733 | 4.6651 | 4.7639 | 4.7762 |
| (0, 0.167, 0) | 2.6084 | 2.7038 | 2.7726 | 4.6648 | 4.7642 | 4.7764 |
| (0, 0.25, 0.5) | 2.6455 | 2.6947 | 2.7658 | 4.6294 | 4.7252 | 4.7588 |
| (0.5, 0.5, 0.5) | 2.6247 | 2.6717 | 2.6922 | 4.5725 | 4.6099 | 4.6768 |
| (0, 0.25, −0.25) | 2.6455 | 2.6953 | 2.7655 | 4.6293 | 4.7241 | 4.7591 |
| (0.5, 0.5, 0) | 2.6185 | 2.6643 | 2.6922 | 4.5746 | 4.6114 | 4.6767 |
| (0.333, 0, −0.25) | 2.6609 | 2.6782 | 2.7633 | 4.5956 | 4.6184 | 4.6775 |
| (0.333, 0, 0) | 2.6609 | 2.6787 | 2.7630 | 4.5954 | 4.6183 | 4.6787 |
| (0.333, 0, 0.5) | 2.6611 | 2.6784 | 2.7630 | 4.5962 | 4.6180 | 4.6769 |
| (0.333, 0, 0.25) | 2.6611 | 2.6789 | 2.7627 | 4.5960 | 4.6178 | 4.6781 |
| (0.417, 0.083, 0) | 2.6387 | 2.6747 | 2.7014 | 4.5833 | 4.6150 | 4.6750 |
| (0.417, 0.083, 0.25) | 2.6385 | 2.6751 | 2.7018 | 4.5838 | 4.6147 | 4.6739 |
| (0.417, 0.083, −0.25) | 2.6387 | 2.6746 | 2.7018 | 4.5838 | 4.6151 | 4.6734 |
| (0.417, 0.083, 0.5) | 2.6384 | 2.6750 | 2.7022 | 4.5844 | 4.6148 | 4.6723 |
| (0, 0.333, 0.5) | 2.6813 | 2.6851 | 2.7535 | 4.5876 | 4.6611 | 4.7083 |
| (0, 0.333, −0.25) | 2.6814 | 2.6853 | 2.7534 | 4.5876 | 4.6601 | 4.7082 |
| (0, 0.333, 0.25) | 2.6803 | 2.6854 | 2.7530 | 4.5879 | 4.6617 | 4.7072 |
| (0, 0.333, 0) | 2.6804 | 2.6857 | 2.7529 | 4.5879 | 4.6606 | 4.7072 |
| (0.083, −0.333, 0.5) | 2.6688 | 2.6890 | 2.6929 | 4.5857 | 4.6424 | 4.6948 |
| (0.083, −0.333, −0.25) | 2.6689 | 2.6891 | 2.6926 | 4.5863 | 4.6434 | 4.6938 |
| (0.083, 0.417, −0.25) | 2.6602 | 2.6860 | 2.6931 | 4.5897 | 4.6397 | 4.6956 |
| (0.083, 0.417, 0.5) | 2.6609 | 2.6858 | 2.6931 | 4.5900 | 4.6409 | 4.6954 |
| (0.333, −0.083, 0) | 2.6346 | 2.6559 | 2.6981 | 4.5917 | 4.6136 | 4.6719 |
| (0.333, −0.083, −0.25) | 2.6348 | 2.6560 | 2.6976 | 4.5923 | 4.6136 | 4.6706 |
| (0.333, −0.083, 0.25) | 2.6346 | 2.6560 | 2.6983 | 4.5926 | 4.6132 | 4.6712 |
| (0.333, −0.083, 0.5) | 2.6348 | 2.6561 | 2.6977 | 4.5932 | 4.6132 | 4.6699 |
| (0.167, 0.167, 0.5) | 2.6887 | 2.6923 | 2.7448 | 4.7291 | 4.7437 | 4.7840 |
| (0.5, 0.167, 0) | 2.5824 | 2.6088 | 2.6711 | 4.5991 | 4.6447 | 4.6963 |
| (0.5, 0.167, 0.5) | 2.5861 | 2.6081 | 2.6715 | 4.5999 | 4.6449 | 4.6929 |
| (0.167, 0.167, 0) | 2.6927 | 2.7033 | 2.7377 | 4.7275 | 4.7459 | 4.7844 |
| (0.333, −0.167, 0) | 2.6045 | 2.6259 | 2.6636 | 4.6102 | 4.6450 | 4.6854 |
| (0.333, −0.167, 0.5) | 2.6043 | 2.6261 | 2.6642 | 4.6114 | 4.6451 | 4.6830 |
| (0.167, −0.333, 0.5) | 2.5829 | 2.6703 | 2.6910 | 4.6130 | 4.6503 | 4.7052 |
| (0.167, −0.333, 0) | 2.5823 | 2.6704 | 2.6905 | 4.6142 | 4.6516 | 4.7033 |
| (0.5, 0.333, 0.5) | 2.5774 | 2.6096 | 2.6647 | 4.6157 | 4.6625 | 4.7186 |
| (0.5, 0.333, 0) | 2.5767 | 2.6118 | 2.6650 | 4.6169 | 4.6624 | 4.7189 |
| (0.333, 0.083, 0.5) | 2.6507 | 2.6538 | 2.7192 | 4.6293 | 4.6548 | 4.7111 |
| (0.333, 0.083, −0.25) | 2.6517 | 2.6532 | 2.7189 | 4.6291 | 4.6552 | 4.7113 |
| (0.333, 0.083, 0.25) | 2.6507 | 2.6539 | 2.7186 | 4.6294 | 4.6548 | 4.7117 |
| (0.25, −0.083, 0.25) | 2.6273 | 2.6500 | 2.7185 | 4.6378 | 4.6512 | 4.7053 |
| (0.25, −0.083, 0) | 2.6271 | 2.6496 | 2.7184 | 4.6372 | 4.6519 | 4.7052 |
| (0.333, 0.083, 0) | 2.6518 | 2.6532 | 2.7182 | 4.6291 | 4.6552 | 4.7119 |
| (0.25, −0.083, 0.5) | 2.6274 | 2.6497 | 2.7179 | 4.6380 | 4.6512 | 4.7041 |
| (0.25, −0.083, −0.25) | 2.6272 | 2.6494 | 2.7178 | 4.6374 | 4.6520 | 4.7041 |
| (0.083, −0.25, 0.5) | 2.6533 | 2.6652 | 2.7058 | 4.6203 | 4.6947 | 4.7335 |
| (0.083, −0.25, −0.25) | 2.6536 | 2.6648 | 2.7060 | 4.6205 | 4.6953 | 4.7324 |
| (0.167, 0.5, 0) | 2.5798 | 2.6599 | 2.6866 | 4.6213 | 4.6428 | 4.7060 |
| (0.167, 0.5, 0.5) | 2.5803 | 2.6599 | 2.6869 | 4.6216 | 4.6433 | 4.7063 |
| (0.333, 0.333, 0.5) | 2.6188 | 2.6586 | 2.7124 | 4.6405 | 4.6672 | 4.7302 |
| (0.083, 0.333, −0.25) | 2.6509 | 2.6535 | 2.7051 | 4.6278 | 4.6959 | 4.7410 |
| (0.083, 0.333, 0.5) | 2.6502 | 2.6530 | 2.7055 | 4.6281 | 4.6975 | 4.7405 |
| (0.333, 0.5, 0.5) | 2.5767 | 2.6039 | 2.6777 | 4.6303 | 4.6528 | 4.7153 |
| (0.333, 0.5, 0) | 2.5752 | 2.6070 | 2.6779 | 4.6307 | 4.6530 | 4.7160 |
| (0.333, 0.333, 0) | 2.6479 | 2.6587 | 2.7009 | 4.6420 | 4.6690 | 4.7287 |
| (0.167, −0.167, 0) | 2.6191 | 2.6324 | 2.6329 | 4.6528 | 4.7060 | 4.7327 |
| (0.167, −0.167, 0.5) | 2.6190 | 2.6318 | 2.6335 | 4.6530 | 4.7050 | 4.7334 |
| (0.333, −0.333, 0.5) | 2.5871 | 2.6509 | 2.6757 | 4.6855 | 4.7018 | 4.7340 |
| (0.333, −0.333, 0) | 2.5873 | 2.6504 | 2.6756 | 4.6853 | 4.7023 | 4.7333 |
| (0.333, 0.167, 0.5) | 2.5885 | 2.6191 | 2.6201 | 4.6646 | 4.7067 | 4.7530 |
| (0.333, 0.167, 0) | 2.5866 | 2.6189 | 2.6209 | 4.6651 | 4.7071 | 4.7520 |
| (0.167, 0.333, 0) | 2.6020 | 2.6104 | 2.6239 | 4.6825 | 4.7186 | 4.7608 |
| (0.167, 0.333, 0.5) | 2.6037 | 2.6079 | 2.6238 | 4.6834 | 4.7200 | 4.7601 |

BoltzTraP2 returned 2.7975 eV for the valence band's top and 4.5406 eV for the conduction band's bottom. Their difference is a gap of 1.743 eV, against 0.582 eV in the run that relaxed the cell, which had rVV10 and other settings, and no Hubbard term. The gap is left as it is, with no hybrid's correction.

A series can swing between its points, so 40 further k-points beside the edges were calculated and kept out of the fit:

| k | V1 calculated | V1 fitted | C1 calculated | C1 fitted |
| --- | --- | --- | --- | --- |
| (0.005, −0.012, −0.022) | 2.7958 | 2.7961 | 4.6864 | 4.6864 |
| (−0.026, −0.009, 0.056) | 2.7939 | 2.7960 | 4.6874 | 4.6878 |
| (−0.016, 0.032, −0.141) | 2.7942 | 2.7968 | 4.6858 | 4.6854 |
| (−0.068, 0.059, 0.114) | 2.7831 | 2.7912 | 4.6828 | 4.6781 |
| (0.005, −0.012, 0.478) | 2.7960 | 2.7962 | 4.6872 | 4.6871 |
| (−0.026, −0.009, −0.444) | 2.7941 | 2.7963 | 4.6882 | 4.6886 |
| (−0.016, 0.032, 0.359) | 2.7945 | 2.7961 | 4.6860 | 4.6862 |
| (−0.068, 0.059, −0.387) | 2.7832 | 2.7915 | 4.6837 | 4.6783 |
| (0.005, 0.155, 0.478) | 2.7736 | 2.7754 | 4.6700 | 4.6707 |
| (−0.026, 0.158, −0.444) | 2.7708 | 2.7726 | 4.6630 | 4.6601 |
| (−0.016, 0.199, 0.359) | 2.7690 | 2.7638 | 4.6493 | 4.6492 |
| (−0.068, 0.226, −0.387) | 2.7296 | 2.7262 | 4.6312 | 4.6303 |
| (0.005, 0.488, −0.022) | 2.7299 | 2.7298 | 4.5472 | 4.5472 |
| (−0.026, 0.491, 0.056) | 2.7245 | 2.7241 | 4.5487 | 4.5489 |
| (−0.016, −0.468, −0.141) | 2.7301 | 2.7292 | 4.5500 | 4.5502 |
| (−0.068, −0.441, 0.114) | 2.7052 | 2.7014 | 4.5731 | 4.5738 |
| (0.005, 0.488, 0.478) | 2.7301 | 2.7300 | 4.5463 | 4.5462 |
| (−0.026, 0.491, −0.444) | 2.7246 | 2.7240 | 4.5478 | 4.5480 |
| (−0.016, −0.468, 0.359) | 2.7304 | 2.7297 | 4.5493 | 4.5494 |
| (−0.068, −0.441, −0.387) | 2.7051 | 2.7022 | 4.5732 | 4.5740 |
| (0.171, −0.012, −0.022) | 2.7848 | 2.7842 | 4.6772 | 4.6755 |
| (0.14, −0.009, 0.056) | 2.7871 | 2.7888 | 4.6860 | 4.6834 |
| (0.15, 0.032, −0.141) | 2.7770 | 2.7841 | 4.6906 | 4.6948 |
| (0.099, 0.059, 0.114) | 2.7630 | 2.7866 | 4.6998 | 4.7036 |
| (0.171, −0.012, 0.478) | 2.7851 | 2.7843 | 4.6775 | 4.6757 |
| (0.14, −0.009, −0.444) | 2.7875 | 2.7892 | 4.6861 | 4.6839 |
| (0.15, 0.032, 0.359) | 2.7780 | 2.7849 | 4.6919 | 4.6952 |
| (0.099, 0.059, −0.387) | 2.7610 | 2.7885 | 4.7002 | 4.7042 |
| (−0.495, −0.012, −0.022) | 2.7207 | 2.7203 | 4.5410 | 4.5410 |
| (0.474, −0.009, 0.056) | 2.7226 | 2.7222 | 4.5418 | 4.5418 |
| (0.484, 0.032, −0.141) | 2.7193 | 2.7176 | 4.5448 | 4.5448 |
| (0.432, 0.059, 0.114) | 2.7198 | 2.7188 | 4.5659 | 4.5663 |
| (−0.495, −0.012, 0.478) | 2.7208 | 2.7205 | 4.5428 | 4.5428 |
| (0.474, −0.009, −0.444) | 2.7227 | 2.7224 | 4.5435 | 4.5434 |
| (0.484, 0.032, 0.359) | 2.7190 | 2.7177 | 4.5460 | 4.5460 |
| (0.432, 0.059, −0.387) | 2.7203 | 2.7194 | 4.5669 | 4.5672 |
| (−0.495, 0.488, 0.478) | 2.6919 | 2.6920 | 4.5730 | 4.5730 |
| (0.474, 0.491, −0.444) | 2.6917 | 2.6918 | 4.5740 | 4.5739 |
| (0.484, −0.468, 0.359) | 2.6904 | 2.6910 | 4.5762 | 4.5765 |
| (0.432, −0.441, −0.387) | 2.6839 | 2.6877 | 4.5966 | 4.6007 |

Over all the bands, weighted by how near each level is to its edge, the root mean square miss is 6.2 meV. The series overshoots the calculated edges by 1 meV at most.

### Valleys and band edges

A valley is a minimum of a band's distance from the gap. Minima with a barrier of under 15 meV between them count as one valley, which is placed at a point of symmetry if it holds one, and its depth is that of its lowest point. These lie within 0.3 eV of their edge. Copies are those that symmetry makes, less any that are joined in that way, and more copies or bands hold more carriers at the same energy. Each band here holds one electron to a cell, since the two spins are counted apart.

| Carriers | k | Depth (eV) | Copies | Bands |
| --- | --- | --- | --- | --- |
| holes | (0, 0, 0.5) | 0.000 | 1 | 1 |
| holes | (0, 0, 0) | 0.037 | 1 | 1 |
| holes | (0, 0, 0.5) | 0.063 | 1 | 1 |
| holes | (0, 0, 0) | 0.070 | 1 | 1 |
| holes | (0, 0.5, 0.5) | 0.085 | 1 | 1 |
| holes | (0, 0, 0.5) | 0.086 | 1 | 1 |
| holes | (0.5, 0, 0) | 0.097 | 1 | 1 |
| holes | (0, 0.5, 0) | 0.118 | 1 | 1 |
| holes | (0, 0, 0) | 0.135 | 1 | 1 |
| holes | (0.35, −0.017, 0.458) | 0.156 | 2 | 1 |
| electrons | (0.5, 0, 0) | 0.000 | 1 | 1 |
| electrons | (0, 0.5, 0.5) | 0.005 | 1 | 1 |
| electrons | (0.5, 0, 0) | 0.031 | 1 | 1 |
| electrons | (0.5, 0.5, 0.5) | 0.032 | 1 | 1 |
| electrons | (0, 0.5, 0.5) | 0.056 | 1 | 1 |
| electrons | (0.5, 0.5, 0.5) | 0.069 | 1 | 1 |
| electrons | (0.5, 0, 0.5) | 0.097 | 1 | 1 |
| electrons | (0, 0.5, 0) | 0.114 | 1 | 1 |
| electrons | (0.5, 0.5, 0) | 0.136 | 1 | 1 |
| electrons | (0.5, 0, 0) | 0.140 | 1 | 1 |

The highest valence band is 0.24 eV wide among the calculated points, and the lowest conduction band 0.19 eV.

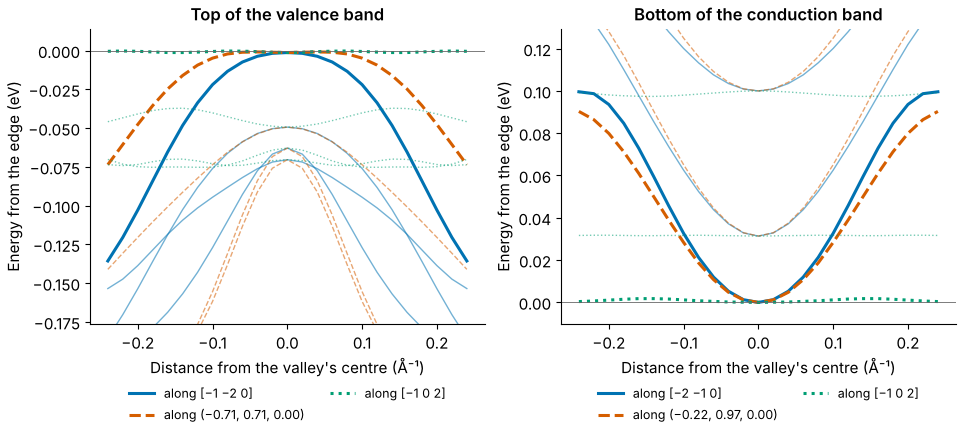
The interpolated bands of ZnFeNiI6 (F1) near each edge, in r²SCAN+U, along the three principal axes of that side's conductivity. Thick lines are the band at the edge, and thin ones any of the next three that come into view. The two panels have their own scales.

The band at the holes' edge, in eV from that edge, through k = (0, 0, 0.5):

| Distance (Å⁻¹) | Along [−1 −2 0] | Along (−0.71, 0.71, 0.00) | Along [−1 0 2] |
| --- | --- | --- | --- |
| −0.24 | −0.1357 | −0.0736 | −0.0005 |
| −0.22 | −0.1205 | −0.0606 | −0.0003 |
| −0.20 | −0.1029 | −0.0477 | −0.0005 |
| −0.18 | −0.0841 | −0.0355 | −0.0009 |
| −0.16 | −0.0654 | −0.0248 | −0.0013 |
| −0.14 | −0.0483 | −0.0161 | −0.0013 |
| −0.12 | −0.0337 | −0.0094 | −0.0010 |
| −0.10 | −0.0220 | −0.0049 | −0.0006 |
| −0.08 | −0.0134 | −0.0022 | −0.0003 |
| −0.06 | −0.0074 | −0.0011 | −0.0004 |
| −0.04 | −0.0037 | −0.0009 | −0.0007 |
| −0.02 | −0.0018 | −0.0011 | −0.0011 |
| 0.00 | −0.0013 | −0.0013 | −0.0013 |
| 0.02 | −0.0018 | −0.0011 | −0.0011 |
| 0.04 | −0.0037 | −0.0009 | −0.0007 |
| 0.06 | −0.0074 | −0.0011 | −0.0004 |
| 0.08 | −0.0134 | −0.0022 | −0.0003 |
| 0.10 | −0.0220 | −0.0049 | −0.0006 |
| 0.12 | −0.0337 | −0.0094 | −0.0010 |
| 0.14 | −0.0483 | −0.0161 | −0.0013 |
| 0.16 | −0.0654 | −0.0248 | −0.0013 |
| 0.18 | −0.0841 | −0.0355 | −0.0009 |
| 0.20 | −0.1029 | −0.0477 | −0.0005 |
| 0.22 | −0.1205 | −0.0606 | −0.0003 |
| 0.24 | −0.1357 | −0.0736 | −0.0005 |

Its rise is its mean move away from the gap at ±0.04 Å⁻¹, and a parabola has m/mₑ = 3.81 eV Å² × k² over that rise. These masses are the fitted series' at this one point, and the next section's average over all the warm carriers. A rise that is smaller than the fit's miss of 6.2 meV gives only a rough one.

| Along | Rise (meV) | Mass (mₑ) |
| --- | --- | --- |
| [−1 −2 0] | 2.40 | 2.5 |
| (−0.71, 0.71, 0.00) | −0.40 | bends towards the gap |
| [−1 0 2] | −0.60 | bends towards the gap |

The band at the electrons' edge, in eV from that edge, through k = (0.5, 0, 0):

| Distance (Å⁻¹) | Along [−2 −1 0] | Along (−0.22, 0.97, 0.00) | Along [−1 0 2] |
| --- | --- | --- | --- |
| −0.24 | 0.0996 | 0.0903 | 0.0003 |
| −0.22 | 0.0987 | 0.0864 | 0.0006 |
| −0.20 | 0.0936 | 0.0799 | 0.0010 |
| −0.18 | 0.0847 | 0.0712 | 0.0014 |
| −0.16 | 0.0729 | 0.0610 | 0.0017 |
| −0.14 | 0.0595 | 0.0500 | 0.0017 |
| −0.12 | 0.0457 | 0.0389 | 0.0015 |
| −0.10 | 0.0326 | 0.0283 | 0.0011 |
| −0.08 | 0.0212 | 0.0186 | 0.0007 |
| −0.06 | 0.0119 | 0.0107 | 0.0004 |
| −0.04 | 0.0052 | 0.0047 | 0.0001 |
| −0.02 | 0.0012 | 0.0011 | 0.0000 |
| 0.00 | −0.0001 | −0.0001 | −0.0001 |
| 0.02 | 0.0012 | 0.0011 | 0.0000 |
| 0.04 | 0.0052 | 0.0047 | 0.0001 |
| 0.06 | 0.0119 | 0.0107 | 0.0004 |
| 0.08 | 0.0212 | 0.0186 | 0.0007 |
| 0.10 | 0.0326 | 0.0283 | 0.0011 |
| 0.12 | 0.0457 | 0.0389 | 0.0015 |
| 0.14 | 0.0595 | 0.0500 | 0.0017 |
| 0.16 | 0.0729 | 0.0610 | 0.0017 |
| 0.18 | 0.0847 | 0.0712 | 0.0014 |
| 0.20 | 0.0936 | 0.0799 | 0.0010 |
| 0.22 | 0.0987 | 0.0864 | 0.0006 |
| 0.24 | 0.0996 | 0.0903 | 0.0003 |

Its rises and masses are found in the same way. A rise that is smaller than the fit's miss gives only a rough mass.

| Along | Rise (meV) | Mass (mₑ) |
| --- | --- | --- |
| [−2 −1 0] | 5.30 | 1.2 |
| (−0.22, 0.97, 0.00) | 4.80 | 1.3 |
| [−1 0 2] | 0.20 | flat |

### Effective masses

The mass that counts for conduction averages over every valley and band that the carriers occupy. With one time τ between collisions, σ = ne²τ/m, so the calculated σ/τ and n give the tensor 1/m without any knowledge of τ.

For holes at 300 K, BoltzTraP2 returned these densities and conductivities, with σ/τ in 10¹⁶ S/(m s):

| Fermi level into the band (eV) | Holes per cm³ | xx | xy | xz | yy | yz | zz |
| --- | --- | --- | --- | --- | --- | --- | --- |
| −0.230 | 1.38×10¹⁶ | 0.0293 | 0.0102 | 0.0000 | 0.0294 | 0.0001 | 0.0003 |
| −0.210 | 2.99×10¹⁶ | 0.0635 | 0.0220 | 0.0000 | 0.0637 | 0.0001 | 0.0006 |
| −0.190 | 6.47×10¹⁶ | 0.1377 | 0.0478 | −0.0001 | 0.1380 | 0.0003 | 0.0013 |
| −0.170 | 1.40×10¹⁷ | 0.2984 | 0.1035 | −0.0002 | 0.2990 | 0.0006 | 0.0028 |
| −0.150 | 3.04×10¹⁷ | 0.6465 | 0.2241 | −0.0004 | 0.6478 | 0.0013 | 0.0061 |
| −0.130 | 6.58×10¹⁷ | 1.3999 | 0.4850 | −0.0008 | 1.4022 | 0.0027 | 0.0133 |
| −0.110 | 1.42×10¹⁸ | 3.0269 | 1.0475 | −0.0018 | 3.0304 | 0.0059 | 0.0287 |
| −0.090 | 3.06×10¹⁸ | 6.5263 | 2.2529 | −0.0039 | 6.5267 | 0.0127 | 0.0620 |
| −0.070 | 6.53×10¹⁸ | 13.9871 | 4.8035 | −0.0084 | 13.9554 | 0.0272 | 0.1329 |
| −0.050 | 1.37×10¹⁹ | 29.6124 | 10.0599 | −0.0179 | 29.4031 | 0.0577 | 0.2815 |
| −0.030 | 2.81×10¹⁹ | 61.2360 | 20.3520 | −0.0376 | 60.2314 | 0.1199 | 0.5826 |
| −0.010 | 5.47×10¹⁹ | 121.5760 | 38.7607 | −0.0754 | 117.5990 | 0.2381 | 1.1563 |
| +0.010 | 9.98×10¹⁹ | 227.1150 | 67.4177 | −0.1389 | 214.3360 | 0.4380 | 2.1478 |

Between those rows, the 1.0×10¹⁷ holes per cm³ of a net doping of 10¹⁷ have this σ/τ, in the same unit:

```
    0.2128     0.0738    -0.0001
    0.0738     0.2132     0.0004
   -0.0001     0.0004     0.0020
```

Dividing by ne²/mₑ = 0.2818, also in that unit, gives 1/m in 1/mₑ:

```
    0.755     0.262     0.000
    0.262     0.757     0.001
    0.000     0.001     0.007
```

Its principal masses are 0.98 along [1 2 0], 2.0 along (0.71, −0.71, 0.00) and over 30 along [−1 0 2]. The conductivity mass of grains side by side is their harmonic mean, 1.98 mₑ. The Fermi level lies 0.179 eV from the edge, inside the gap, where one parabolic band of free electrons would hold 2.49×10¹⁶ per cm³. The density-of-states mass is therefore (1.00×10¹⁷/2.49×10¹⁶)^(2/3) = 2.53 mₑ.

With four different tenths of the k-points left out of the fit, though never the two at the edges, the conductivity mass is 2.007, 1.961, 2.046 and 1.961. Its largest change, 0.071 mₑ, is taken as the error from the sampling.

For electrons at 300 K, BoltzTraP2 returned these densities and conductivities, with σ/τ in 10¹⁶ S/(m s):

| Fermi level into the band (eV) | Electrons per cm³ | xx | xy | xz | yy | yz | zz |
| --- | --- | --- | --- | --- | --- | --- | --- |
| −0.233 | 1.13×10¹⁶ | 0.0212 | 0.0012 | 0.0000 | 0.0164 | 0.0000 | 0.0000 |
| −0.213 | 2.44×10¹⁶ | 0.0460 | 0.0025 | 0.0000 | 0.0356 | 0.0000 | 0.0000 |
| −0.193 | 5.30×10¹⁶ | 0.0998 | 0.0054 | 0.0000 | 0.0773 | 0.0000 | 0.0001 |
| −0.173 | 1.15×10¹⁷ | 0.2162 | 0.0117 | 0.0000 | 0.1674 | 0.0000 | 0.0002 |
| −0.153 | 2.49×10¹⁷ | 0.4684 | 0.0254 | 0.0000 | 0.3627 | 0.0000 | 0.0004 |
| −0.133 | 5.39×10¹⁷ | 1.0141 | 0.0550 | 0.0000 | 0.7853 | 0.0001 | 0.0009 |
| −0.113 | 1.17×10¹⁸ | 2.1921 | 0.1188 | 0.0000 | 1.6978 | 0.0001 | 0.0019 |
| −0.093 | 2.51×10¹⁸ | 4.7237 | 0.2555 | 0.0000 | 3.6594 | 0.0003 | 0.0040 |
| −0.073 | 5.40×10¹⁸ | 10.1105 | 0.5447 | 0.0000 | 7.8372 | 0.0006 | 0.0086 |
| −0.053 | 1.15×10¹⁹ | 21.3432 | 1.1405 | 0.0001 | 16.5650 | 0.0013 | 0.0179 |
| −0.033 | 2.39×10¹⁹ | 43.8529 | 2.3053 | 0.0000 | 34.1279 | 0.0025 | 0.0359 |
| −0.013 | 4.80×10¹⁹ | 85.8685 | 4.3778 | −0.0005 | 67.2041 | 0.0047 | 0.0682 |
| +0.007 | 9.15×10¹⁹ | 156.1310 | 7.5454 | −0.0022 | 123.5210 | 0.0082 | 0.1201 |

Between those rows, the 1.0×10¹⁷ electrons per cm³ of a net doping of 10¹⁷ have this σ/τ, in the same unit:

```
    0.1883     0.0102     0.0000
    0.0102     0.1458     0.0000
    0.0000     0.0000     0.0002
```

Dividing by ne²/mₑ = 0.2818, also in that unit, gives 1/m in 1/mₑ:

```
    0.668     0.036     0.000
    0.036     0.517     0.000
    0.000     0.000     0.001
```

Its principal masses are 1.5 along [2 1 0], 2.0 along (−0.22, 0.97, 0.00) and over 30 along [−1 0 2]. The conductivity mass of grains side by side is their harmonic mean, 2.53 mₑ. The Fermi level lies 0.177 eV from the edge, inside the gap, where one parabolic band of free electrons would hold 2.70×10¹⁶ per cm³. The density-of-states mass is therefore (1.00×10¹⁷/2.70×10¹⁶)^(2/3) = 2.40 mₑ.

With four different tenths of the k-points left out of the fit, though never the two at the edges, the conductivity mass is 2.540, 2.519, 2.510 and 2.516. Its largest change, 0.019 mₑ, is taken as the error from the sampling. BoltzTraP2's four fits and sums, for both carriers, took 25 s on 4 CPUs (AMD EPYC).

Hotter carriers reach further from the edge, where a band is no longer a parabola and other valleys begin:

| Carriers | T (K) | Lightest | Middle | Heaviest | Conductivity mass | Density-of-states mass |
| --- | --- | --- | --- | --- | --- | --- |
| holes | 300 | 0.983 | 2.02 | over 30 | 1.98 | 2.53 |
| holes | 600 | 1.48 | 2.22 | over 30 | 2.65 | 2.94 |
| holes | 900 | 2.23 | 2.84 | over 30 | 3.73 | 3.33 |
| electrons | 300 | 1.48 | 1.96 | over 30 | 2.53 | 2.40 |
| electrons | 600 | 2.76 | 3.30 | over 30 | 4.50 | 2.76 |
| electrons | 900 | 4.41 | 4.97 | over 30 | 7.01 | 2.90 |

### The undoped crystal

A band holds carriers as N = 2(m kT/2πħ²)^(3/2) levels at its edge would, with m the density-of-states mass above. Heat then excites nᵢ = √(N_c N_v) exp(−E_g/2kT) of each kind. The gap is 1.743 eV, as these bands have it, and is kept at its value for atoms at rest.

| T (K) | N_c (per cm³) | N_v (per cm³) | E_g/2kT | nᵢ (per cm³) | Fermi level above the valence top (eV) |
| --- | --- | --- | --- | --- | --- |
| 300 | 9.31×10¹⁹ | 1.01×10²⁰ | 33.71 | 2.21×10⁵ | 0.873 |
| 600 | 3.26×10²⁰ | 3.58×10²⁰ | 16.86 | 1.63×10¹³ | 0.874 |
| 900 | 6.43×10²⁰ | 7.92×10²⁰ | 11.24 | 9.40×10¹⁵ | 0.880 |

### The Hall effect

With one kind of carrier alone, a Hall measurement gives n/r in place of the carriers' density n. With one time between collisions, the factor r is 1 for a single parabolic band, and departs from it where bands are warped or where light and heavy carriers conduct together. The sums were taken on a mesh of 75×75×25. For each carrier, S is the sum of v²(−∂f/∂E) along an axis, in 1/mₑ, and A is that of the slopes times the band's curvature in the plane of two axes, in 1/mₑ². For a field along axis 3, r₃ = A₁₂/(S₁S₂), and likewise for the others. None is given where the carriers would have to move along an axis with a mass over 3, since they would hop. A time that changes with energy would raise r. The fit and these sums took 9 s on 16 CPUs (AMD EPYC).

For holes, axes 1, 2 and 3 lie along [−1 −2 0], (−0.71, 0.71, 0.00) and [−1 0 2].

| T (K) | Per cm³ | S₁ | S₂ | S₃ | A₂₃ | A₁₃ | A₁₂ | r₃ |
| --- | --- | --- | --- | --- | --- | --- | --- | --- |
| 300 | 10¹⁷ | 1.018 | 0.4940 | 0.007166 | 0.006489 | 0.003576 | −0.07794 | −0.16 |
| 300 | 10¹⁹ | 1.021 | 0.5000 | 0.007240 | 0.006567 | 0.003602 | −0.08093 | −0.16 |
| 300 | 10²⁰ | 1.024 | 0.5451 | 0.007632 | 0.006866 | 0.003523 | −0.1006 | −0.18 |
| 600 | 10¹⁷ | 0.6766 | 0.4504 | 0.005866 | 0.003384 | 0.001028 | −0.07214 | −0.24 |
| 600 | 10¹⁹ | 0.6739 | 0.4500 | 0.005856 | 0.003360 | 0.001008 | −0.07209 | −0.24 |
| 600 | 10²⁰ | 0.6500 | 0.4460 | 0.005757 | 0.003136 | 8.322×10⁻⁴ | −0.07127 | −0.25 |
| 900 | 10¹⁷ | 0.4476 | 0.3518 | 0.005674 | 0.001786 | 6.768×10⁻⁴ | −0.04142 | −0.26 |
| 900 | 10¹⁹ | 0.4463 | 0.3513 | 0.005671 | 0.001776 | 6.725×10⁻⁴ | −0.04128 | −0.26 |
| 900 | 10²⁰ | 0.4348 | 0.3469 | 0.005647 | 0.001687 | 6.357×10⁻⁴ | −0.03997 | −0.27 |

For electrons, axes 1, 2 and 3 lie along [−2 −1 0], (−0.22, 0.97, 0.00) and [−1 0 2].

| T (K) | Per cm³ | S₁ | S₂ | S₃ | A₂₃ | A₁₃ | A₁₂ | r₃ |
| --- | --- | --- | --- | --- | --- | --- | --- | --- |
| 300 | 10¹⁷ | 0.6766 | 0.5093 | 5.730×10⁻⁴ | 2.612×10⁻⁴ | 3.505×10⁻⁴ | 0.3329 | 0.97 |
| 300 | 10¹⁹ | 0.6693 | 0.5051 | 5.552×10⁻⁴ | 2.432×10⁻⁴ | 3.305×10⁻⁴ | 0.3262 | 0.97 |
| 300 | 10²⁰ | 0.6065 | 0.4696 | 4.601×10⁻⁴ | 1.392×10⁻⁴ | 2.144×10⁻⁴ | 0.2711 | 0.95 |
| 600 | 10¹⁷ | 0.3623 | 0.3033 | 3.713×10⁻⁴ | 3.649×10⁻⁵ | 6.809×10⁻⁵ | 0.1266 | 1.15 |
| 600 | 10¹⁹ | 0.3596 | 0.3015 | 3.696×10⁻⁴ | 3.457×10⁻⁵ | 6.567×10⁻⁵ | 0.1249 | 1.15 |
| 600 | 10²⁰ | 0.3362 | 0.2860 | 3.562×10⁻⁴ | 1.957×10⁻⁵ | 4.646×10⁻⁵ | 0.1099 | 1.14 |
| 900 | 10¹⁷ | 0.2267 | 0.2012 | 3.073×10⁻⁴ | −2.617×10⁻⁶ | 1.639×10⁻⁵ | 0.06289 | 1.38 |
| 900 | 10¹⁹ | 0.2255 | 0.2003 | 3.067×10⁻⁴ | −3.093×10⁻⁶ | 1.578×10⁻⁵ | 0.06226 | 1.38 |
| 900 | 10²⁰ | 0.2149 | 0.1926 | 3.016×10⁻⁴ | −7.038×10⁻⁶ | 1.062×10⁻⁵ | 0.05683 | 1.37 |

### Limits

A mass's error bar is its largest change when a tenth of the k-points is left out of the fit. That covers the sampling alone, and not the functional or the model. Along [−1 0 2] the holes' mass is over 3, so their motion that way would be by hopping, and band transport's values along it aren't to be believed. Along [−1 0 2] the electrons' mass is over 3, so their motion that way would be by hopping, and band transport's values along it aren't to be believed. Any open shell's filling is the one in which the run settled, and wasn't compared with others. No Boltzmann mobility is given. Moments that heat has disordered would scatter the carriers and change their bands, which this calculation leaves out. Whether the crystal can be doped is a question for its defects.

## Thermoelectric transport in ZnFeNiI6 (F1)

The bands are VASP's, in r²SCAN, with a Hubbard U where the polymorph has one.

The values are those of one ordering, F1-11, which stands for 96% of the polymorph at 300 K. The other orderings are left out, and so is the scattering by disorder. The bands, and any rates of scattering, are those of the calculation of the carriers.

### From the bands alone

The Seebeck coefficient S is the mean entropy that a carrier takes with it, over its charge. It depends on how the time between collisions changes with energy, and not on its size, so with few carriers, all of one kind, the bands nearly settle it. Rigid bands are filled to each doping. Two simple models show how much it hangs on the scattering: one time for all carriers, and a rate in proportion to the density of states, as sound waves give. σ/τ is the conductivity for each second of that one time. A mean S is tr(σS)/tr σ, in which each direction counts by its conductivity, so off-diagonal terms can put it outside the three entries shown. The second model's rate can turn the sign of S, which is that model's doing and no prediction. Where heat excites about as many carriers as the doping gives, electrons and holes cancel in S, which then hangs on the gap and on the ratio of their times.

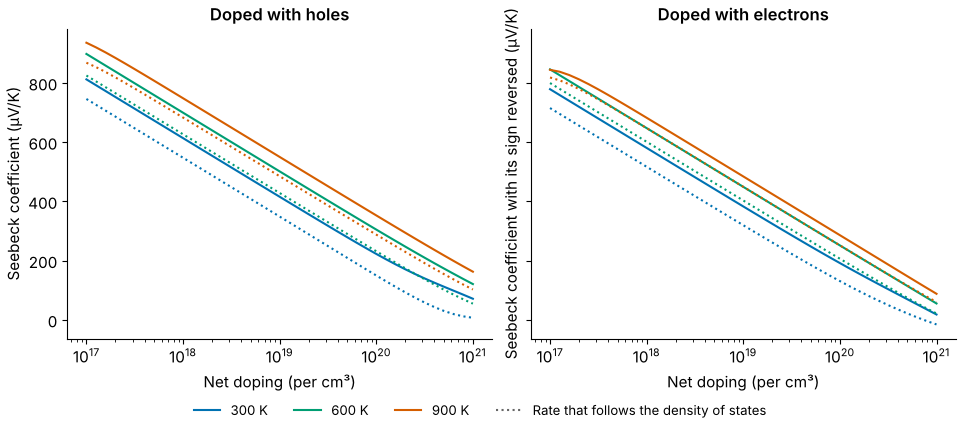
The Seebeck coefficient of ZnFeNiI6 (F1) from its bands alone, for grains side by side. Solid lines give every carrier the same time between collisions, and dotted ones a rate of scattering in proportion to the density of states.

With holes, BoltzTraP2's sums give the following, with S in μV/K:

| T (K) | Net doping per cm³ | Fermi level into the band (eV) | S xx | S yy | S zz | Mean S | Mean S in the second model | σ/τ (S/(m s)) |
| --- | --- | --- | --- | --- | --- | --- | --- | --- |
| 300 | 10¹⁷ | −0.179 | +828 | +810 | +816 | +812 | +746 | 1.43×10¹⁵ |
| 300 | 3×10¹⁷ | −0.150 | +733 | +716 | +721 | +717 | +651 | 4.28×10¹⁵ |
| 300 | 10¹⁸ | −0.119 | +630 | +612 | +617 | +614 | +547 | 1.43×10¹⁶ |
| 300 | 3×10¹⁸ | −0.091 | +535 | +517 | +522 | +519 | +453 | 4.29×10¹⁶ |
| 300 | 10¹⁹ | −0.059 | +431 | +414 | +418 | +416 | +349 | 1.44×10¹⁷ |
| 300 | 3×10¹⁹ | −0.028 | +336 | +321 | +323 | +322 | +254 | 4.35×10¹⁷ |
| 300 | 10²⁰ | +0.010 | +233 | +224 | +218 | +222 | +150 | 1.48×10¹⁸ |
| 300 | 3×10²⁰ | +0.054 | +145 | +150 | +137 | +143 | +62 | 4.30×10¹⁸ |
| 300 | 10²¹ | +0.114 | +67 | +78 | +87 | +71 | +7 | 1.09×10¹⁹ |
| 600 | 10¹⁷ | −0.423 | +898 | +904 | +935 | +898 | +825 | 1.06×10¹⁵ |
| 600 | 3×10¹⁷ | −0.366 | +803 | +810 | +840 | +803 | +730 | 3.19×10¹⁵ |
| 600 | 10¹⁸ | −0.304 | +700 | +706 | +737 | +699 | +627 | 1.06×10¹⁶ |
| 600 | 3×10¹⁸ | −0.247 | +605 | +611 | +642 | +605 | +532 | 3.19×10¹⁶ |
| 600 | 10¹⁹ | −0.185 | +501 | +508 | +539 | +501 | +428 | 1.06×10¹⁷ |
| 600 | 3×10¹⁹ | −0.127 | +407 | +414 | +445 | +407 | +334 | 3.17×10¹⁷ |
| 600 | 10²⁰ | −0.062 | +304 | +312 | +345 | +305 | +232 | 1.03×10¹⁸ |
| 600 | 3×10²⁰ | +0.002 | +211 | +222 | +260 | +214 | +141 | 2.93×10¹⁸ |
| 600 | 10²¹ | +0.084 | +115 | +129 | +189 | +121 | +55 | 7.96×10¹⁸ |
| 900 | 10¹⁷ | −0.696 | +930 | +944 | +1038 | +936 | +868 | 7.66×10¹⁴ |
| 900 | 3×10¹⁷ | −0.611 | +846 | +859 | +945 | +851 | +785 | 2.27×10¹⁵ |
| 900 | 10¹⁸ | −0.518 | +743 | +756 | +841 | +748 | +683 | 7.56×10¹⁵ |
| 900 | 3×10¹⁸ | −0.432 | +649 | +661 | +747 | +654 | +589 | 2.27×10¹⁶ |
| 900 | 10¹⁹ | −0.339 | +545 | +558 | +643 | +550 | +485 | 7.55×10¹⁶ |
| 900 | 3×10¹⁹ | −0.253 | +451 | +463 | +549 | +456 | +390 | 2.25×10¹⁷ |
| 900 | 10²⁰ | −0.158 | +347 | +360 | +447 | +353 | +288 | 7.40×10¹⁷ |
| 900 | 3×10²⁰ | −0.068 | +254 | +268 | +359 | +260 | +196 | 2.12×10¹⁸ |
| 900 | 10²¹ | +0.041 | +155 | +170 | +272 | +163 | +102 | 6.12×10¹⁸ |

With four different tenths of the k-points left out of the fit, the mean S at 300 K and 10¹⁹ holes per cm³ is +415.5, +413.9, +416.4 and +414.8.

With electrons, BoltzTraP2's sums give the following, with S in μV/K:

| T (K) | Net doping per cm³ | Fermi level into the band (eV) | S xx | S yy | S zz | Mean S | Mean S in the second model | σ/τ (S/(m s)) |
| --- | --- | --- | --- | --- | --- | --- | --- | --- |
| 300 | 10¹⁷ | −0.177 | −775 | −785 | −761 | −779 | −715 | 1.11×10¹⁵ |
| 300 | 3×10¹⁷ | −0.148 | −680 | −690 | −667 | −684 | −620 | 3.34×10¹⁵ |
| 300 | 10¹⁸ | −0.117 | −576 | −586 | −563 | −580 | −517 | 1.11×10¹⁶ |
| 300 | 3×10¹⁸ | −0.089 | −482 | −492 | −470 | −486 | −422 | 3.33×10¹⁶ |
| 300 | 10¹⁹ | −0.057 | −378 | −389 | −369 | −383 | −319 | 1.10×10¹⁷ |
| 300 | 3×10¹⁹ | −0.027 | −285 | −296 | −283 | −290 | −227 | 3.24×10¹⁷ |
| 300 | 10²⁰ | +0.010 | −186 | −198 | −203 | −192 | −131 | 1.01×10¹⁸ |
| 300 | 3×10²⁰ | +0.051 | −101 | −115 | −145 | −107 | −53 | 2.52×10¹⁸ |
| 300 | 10²¹ | +0.117 | −10 | −26 | −80 | −18 | +16 | 4.63×10¹⁸ |
| 600 | 10¹⁷ | −0.418 | −840 | −853 | −891 | −846 | −800 | 6.26×10¹⁴ |
| 600 | 3×10¹⁷ | −0.361 | −745 | −758 | −797 | −751 | −705 | 1.88×10¹⁵ |
| 600 | 10¹⁸ | −0.299 | −642 | −654 | −693 | −647 | −601 | 6.25×10¹⁵ |
| 600 | 3×10¹⁸ | −0.242 | −547 | −560 | −598 | −553 | −507 | 1.87×10¹⁶ |
| 600 | 10¹⁹ | −0.180 | −443 | −456 | −495 | −449 | −403 | 6.21×10¹⁶ |
| 600 | 3×10¹⁹ | −0.122 | −349 | −362 | −402 | −355 | −309 | 1.84×10¹⁷ |
| 600 | 10²⁰ | −0.057 | −245 | −258 | −302 | −251 | −206 | 5.85×10¹⁷ |
| 600 | 3×10²⁰ | +0.009 | −151 | −165 | −216 | −158 | −115 | 1.54×10¹⁸ |
| 600 | 10²¹ | +0.099 | −48 | −62 | −126 | −55 | −21 | 3.32×10¹⁸ |
| 900 | 10¹⁷ | −0.679 | −841 | −849 | −608 | −844 | −818 | 4.12×10¹⁴ |
| 900 | 3×10¹⁷ | −0.595 | −777 | −788 | −803 | −782 | −748 | 1.21×10¹⁵ |
| 900 | 10¹⁸ | −0.501 | −676 | −689 | −738 | −682 | −647 | 4.02×10¹⁵ |
| 900 | 3×10¹⁸ | −0.416 | −582 | −594 | −647 | −588 | −553 | 1.20×10¹⁶ |
| 900 | 10¹⁹ | −0.323 | −478 | −491 | −544 | −484 | −449 | 4.00×10¹⁶ |
| 900 | 3×10¹⁹ | −0.237 | −384 | −396 | −449 | −390 | −355 | 1.19×10¹⁷ |
| 900 | 10²⁰ | −0.141 | −280 | −292 | −347 | −286 | −251 | 3.83×10¹⁷ |
| 900 | 3×10²⁰ | −0.048 | −185 | −198 | −255 | −191 | −158 | 1.04×10¹⁸ |
| 900 | 10²¹ | +0.070 | −81 | −95 | −157 | −88 | −60 | 2.52×10¹⁸ |

With four different tenths of the k-points left out of the fit, the mean S at 300 K and 10¹⁹ electrons per cm³ is −382.5, −382.0, −381.6 and −382.5.

### Limits

The error bar on a Seebeck coefficient from the bands alone is its largest change when a tenth of the k-points is left out of the fit. That covers the sampling alone, and not the functional or the model. Along [−1 0 2] the holes' mass is over 3, so their motion that way would be by hopping, and band transport's values along it aren't to be believed. Along [−1 0 2] the electrons' mass is over 3, so their motion that way would be by hopping, and band transport's values along it aren't to be believed. U − J is 2.2 eV on Fe d, as fixed by matching HSE06's moment in this compound; 2.3 eV on Ni d, as fixed by matching HSE06's moment in this compound. The moments were started parallel, which needn't be the lowest order, and the cell ended with 24.0 μB. That state is kept at every temperature. That parts the two spins' edges by 69 meV for holes and over 1.2 eV for electrons. Once heat disorders the moments both spins would count alike, which can double a band's effective density of states and add up to (k/e) ln 2 to the size of its Seebeck coefficient. Any open shell's filling is the one in which the run settled, and wasn't compared with others. No power factor is given. Moments that heat has disordered would scatter the carriers and change their bands, which this calculation leaves out. The bands are taken as rigid, and as they are at 0 K. Whether the crystal can be doped so far, or survives these temperatures, isn't decided here.
